# Simulated properties of LuTa3SeBr22, polymorph S2 (part 2 of 2)

The nominal charges in LuTa3SeBr22 are Lu +3, Ta +5, Se +4 and Br -1. A structure search gave the polymorphs and their orderings their names. “The learned potential” is the interatomic potential of that search. PET-MAD and PET-OMat are open learned potentials, and are named wherever they're used. These logs supplement a report on the compound, whose other calculations supply the inputs that aren't derived here.

S2, an ordered state, as relaxed in r²SCAN+rVV10 with no U, in fractional coordinates:
P1; a 6.593, b 7.200, c 19.908, α 89.9, β 89.7, γ 63.3
Lu 0.983 0.628 0.187
Ta 0.261 0.065 0.630
Ta 0.175 0.266 0.829
Ta 0.890 0.815 0.381
Se 0.536 0.524 0.078
Br 0.414 0.119 0.926
Br 0.207 0.851 0.154
Br 0.452 0.292 0.618
Br 0.475 0.956 0.750
Br 0.054 0.868 0.664
Br 0.665 0.940 0.262
Br 0.311 0.669 0.979
Br 0.322 0.308 0.114
Br 0.572 0.766 0.580
Br 0.096 0.012 0.345
Br 0.383 0.461 0.794
Br 0.771 0.388 0.201
Br 0.021 0.217 0.534
Br 0.699 0.588 0.391
Br 0.831 0.234 0.022
Br 0.126 0.667 0.479
Br 0.864 0.566 0.878
Br 0.205 0.497 0.306
Br 0.988 0.036 0.844
Br 0.959 0.373 0.709
Br 0.742 0.762 0.067
Br 0.584 0.110 0.434
Lu has 6 Br at 2.69–2.80 Å; Ta has 6 Br at 2.41–2.74 Å; Se has 6 Br at 2.39–2.84 Å.
By those neighbours, no two Lu share an anion; the Ta polyhedra share edges with one another and form isolated groups; no two Se share an anion. All the bonds between cations and anions together form isolated groups and chains.

A calculation below may use another cell or other axes, or relax the structure again.

## Dopants and hydrogen in polymorph S2 of LuTa₃SeBr₂₂

### The set-up

A dopant is useful if it takes a site as an ion of another charge, and leaves its spare electron or hole in a band. For each of the crystal's ions, the ion of one charge more or less that is nearest to it in tabulated radius, from a list of common dopants, was tried where one was near enough. Hydrogen, which gets into most crystals, was put between the sites.

The supercell of 81 atoms, the settings of VASP's r²SCAN+rVV10, the formation energy and the crystal's chemical potentials are those of the native point defects. There the perfect cell's energy was −1535.4937 eV, and HSE06's band edges gave E_v = −0.803 eV and a gap of 2.69 eV.

### The dopants' chemical potentials

Each dopant is as rich as it can be without forming its pure element, or one of a few of its binaries with the crystal's elements. Unlike the crystal's own competing phases, these keep their calculated energies. Its other compounds weren't calculated, and any that form first would raise its formation energy, so these values favour dissolving it. The transition levels don't depend on that. A substitute was tried ionised and neutral, and with one more carrier if the neutral one kept its first, since two carriers together can be cheaper than one.

VASP's last line for each pure dopant is this, with the cell that it's for.

```
Al1     1 F= -.66671775E+01 E0= -.66661922E+01  d E =-.197075E-02
Ti3     1 F= -.38150348E+02 E0= -.38145159E+02  d E =-.103782E-01
W1      1 F= -.51380535E+02 E0= -.51380155E+02  d E =-.760320E-03
Cd2     1 F= -.39443639E+02 E0= -.39441394E+02  d E =-.448998E-02
S32     1 F= -.25202777E+03 E0= -.25202777E+03  d E =-.457657E-12
Nb1     1 F= -.24538030E+02 E0= -.24533870E+02  d E =-.831998E-02
H2      1 F= -.67942095E+01 E0= -.67942095E+01  d E =-.125739E-33
```

So for each atom they have −6.6662 eV for Al, −12.7151 eV for Ti, −51.3802 eV for W, −19.7207 eV for Cd, −7.8759 eV for S, −24.5339 eV for Nb and −3.3971 eV for H.

For the binaries it printed these.

```
Al4Br12     1 F= -.20301807E+03 E0= -.20301807E+03  d E =-.267690E-17
Ti4Br16     1 F= -.28641300E+03 E0= -.28641300E+03  d E =-.383027E-31
Ti2Br6      1 F= -.11505563E+03 E0= -.11504189E+03  d E =-.274812E-01  mag=     2.0000
Cd1Br2      1 F= -.48964034E+02 E0= -.48964034E+02  d E =-.907900E-19
Lu4S6       1 F= -.21951558E+03 E0= -.21951558E+03  d E =-.833227E-15
Lu1S1       1 F= -.49379666E+02 E0= -.49377326E+02  d E =-.468102E-02
Ta6S18      1 F= -.45486933E+03 E0= -.45486091E+03  d E =-.168452E-01
Ta1S2       1 F= -.67716304E+02 E0= -.67710756E+02  d E =-.110971E-01
S4Se2       1 F= -.59526096E+02 E0= -.59526096E+02  d E =-.565945E-21
Nb2Br10     1 F= -.19154385E+03 E0= -.19154385E+03  d E =-.173079E-16
Nb2Br8      1 F= -.16393151E+03 E0= -.16393151E+03  d E =-.605351E-11
Lu6H18      1 F= -.30207272E+03 E0= -.30207272E+03  d E =-.300177E-45
Lu1H2       1 F= -.46459328E+02 E0= -.46458241E+02  d E =-.217387E-02
Ta2H1       1 F= -.10080047E+03 E0= -.10079726E+03  d E =-.643732E-02
H2Br2       1 F= -.33998450E+02 E0= -.33998450E+02  d E =-.102736E-11
```

A binary D_m X_n with a formation energy ΔH from the pure elements allows at most Δμ(D) = (ΔH − n Δμ(X))/m.

| Binary | ΔH (eV for its formula) | Most Δμ of the dopant, Br-rich (eV) | Most Δμ of the dopant, Br-poor (eV) |
|---|---|---|---|
| AlBr₃ | −4.90 | −4.93 | −4.32 |
| TiBr₄ | −6.64 | −6.68 | −5.86 |
| TiBr₃ | −5.62 | −5.65 | −5.04 |
| CdBr₂ | −3.12 | −3.14 | −2.73 |
| Lu₂S₃ | −11.54 | 1.66 | 1.25 |
| LuS | −4.21 | 4.06 | 3.44 |
| TaS₃ | −3.77 | 0.84 | 0.50 |
| TaS₂ | −3.55 | 1.38 | 0.87 |
| SeS₂ | 0.15 | 0.48 | 0.07 |
| NbBr₅ | −5.93 | −5.98 | −4.95 |
| NbBr₄ | −5.18 | −5.22 | −4.41 |
| LuH₃ | −2.86 | 1.80 | 1.60 |
| LuH₂ | −2.37 | 2.95 | 2.64 |
| Ta₂H | −0.57 | 12.03 | 9.99 |
| HBr | −0.54 | −0.55 | −0.35 |

The lowest limit counts, and the pure element's is 0.

| Dopant | Δμ, Br-rich (eV) | Δμ, Br-poor (eV) |
|---|---|---|
| Al | −4.93, by AlBr₃ | −4.32, by AlBr₃ |
| Ti | −6.68, by TiBr₄ | −5.86, by TiBr₄ |
| Cd | −3.14, by CdBr₂ | −2.73, by CdBr₂ |
| S | 0.00, by S | 0.00, by S |
| Nb | −5.98, by NbBr₅ | −4.95, by NbBr₅ |
| H | −0.55, by HBr | −0.35, by HBr |

### Choosing each dopant's site

Each was first relaxed on every distinct site, neutral, in the potential PET-OMat, which returned these energies in eV. A star marks a relaxation that hadn't ended. An element's distinct sites are numbered, and so are the voids between the atoms, the widest first.

| Dopant | Sites |
|---|---|
| Al-on-Se substitute | Se1 −315.621 |
| Ti-on-Ta substitute | Ta1 −308.022; Ta2 −308.046; Ta3 −307.963 |
| W-on-Ta substitute | Ta1 −310.331; Ta2 −310.334; Ta3 −310.338 |
| Cd-on-Lu substitute | Lu1 −303.433 |
| S-on-Br substitute | Br1 −313.159; Br2 −312.828; Br3 −312.775; Br4 −313.327; Br5 −312.804; Br6 −313.042; Br7 −313.522; Br8 −313.472; Br9 −313.152; Br10 −312.746; Br11 −312.842; Br12 −312.859; Br13 −313.126; Br14 −312.736; Br15 −313.536; Br16 −313.115; Br17 −313.168; Br18 −313.014; Br19 −312.802; Br20 −313.334; Br21 −313.451; Br22 −313.111 |
| Nb-on-Se substitute | Se1 −322.262 |
| H interstitial | void 1 −314.827*; void 2 −312.908*; void 3 −313.029*; void 4 −312.974*; void 5 −312.963*; void 6 −313.015*; void 7 −313.083*; void 8 −312.981* |

Together these 39 relaxations took 1 min of wall time on 60 CPU cores.

### The dopants, one by one

Each cell's orbitals, correction and error bar are found as for the native defects.

#### The Al-on-Se substitute, on site Se1

##### Charge +1, started with one Se oxidised by two

VASP printed this energy after each step of the relaxation, in eV, and then these last iterations.

```
   1 F= -.15281688E+04 E0= -.15281644E+04  d E =-.879226E-02
   1 F= -.15304449E+04 E0= -.15304373E+04  d E =-.153044E+04
   2 F= -.15306209E+04 E0= -.15306140E+04  d E =-.153062E+04
   3 F= -.15301236E+04 E0= -.15301183E+04  d E =-.153012E+04
   4 F= -.15307663E+04 E0= -.15307611E+04  d E =-.153077E+04
   5 F= -.15309143E+04 E0= -.15309117E+04  d E =-.153091E+04
   6 F= -.15301542E+04 E0= -.15301542E+04  d E =-.153015E+04
   7 F= -.15310458E+04 E0= -.15310456E+04  d E =-.153105E+04
   8 F= -.15311906E+04 E0= -.15311906E+04  d E =-.153119E+04
   9 F= -.15313154E+04 E0= -.15313154E+04  d E =-.153132E+04
  10 F= -.15313829E+04 E0= -.15313829E+04  d E =-.153138E+04
  11 F= -.15314468E+04 E0= -.15314468E+04  d E =-.153145E+04
  12 F= -.15314672E+04 E0= -.15314672E+04  d E =-.153147E+04
  13 F= -.15314930E+04 E0= -.15314930E+04  d E =-.153149E+04
  14 F= -.15314854E+04 E0= -.15314854E+04  d E =-.153149E+04
  15 F= -.15315195E+04 E0= -.15315195E+04  d E =-.153152E+04
  16 F= -.15314182E+04 E0= -.15314182E+04  d E =-.153142E+04
  17 F= -.15315476E+04 E0= -.15315476E+04  d E =-.153155E+04
  18 F= -.15315247E+04 E0= -.15315247E+04  d E =-.153152E+04
  19 F= -.15315624E+04 E0= -.15315624E+04  d E =-.153156E+04
  20 F= -.15315646E+04 E0= -.15315646E+04  d E =-.153156E+04
  21 F= -.15315778E+04 E0= -.15315778E+04  d E =-.153158E+04
  22 F= -.15315635E+04 E0= -.15315635E+04  d E =-.153156E+04
  23 F= -.15315847E+04 E0= -.15315847E+04  d E =-.153158E+04
  24 F= -.15310652E+04 E0= -.15310652E+04  d E =-.153107E+04
  25 F= -.15315858E+04 E0= -.15315858E+04  d E =-.153159E+04
  26 F= -.15315942E+04 E0= -.15315942E+04  d E =-.153159E+04
  27 F= -.15315823E+04 E0= -.15315823E+04  d E =-.153158E+04
  28 F= -.15315691E+04 E0= -.15315691E+04  d E =-.153157E+04
  29 F= -.15315625E+04 E0= -.15315625E+04  d E =-.153156E+04
  30 F= -.15315679E+04 E0= -.15315679E+04  d E =-.153157E+04
  31 F= -.15312629E+04 E0= -.15312629E+04  d E =-.153126E+04
  32 F= -.15315773E+04 E0= -.15315773E+04  d E =-.153158E+04
  33 F= -.15315890E+04 E0= -.15315890E+04  d E =-.153159E+04
   1 F= -.15315899E+04 E0= -.15315899E+04  d E =-.322656E-16

       N       E                     dE             d eps       ncg     rms          rms(c)
DAV:   1    -0.153158988086E+04   -0.15316E+04   -0.51638E-05   376   0.103E-02    0.465E-03
DAV:   2    -0.153158988224E+04   -0.13882E-05   -0.14925E-05   376   0.699E-03    0.477E-03
DAV:   3    -0.153158988282E+04   -0.57473E-06   -0.66972E-06   376   0.502E-03
   1 F= -.15315899E+04 E0= -.15315899E+04  d E =-.322656E-16

  free  energy   TOTEN  =     -1531.58988282 eV
  energy  without entropy=    -1531.58988282  energy(sigma->0) =    -1531.58988282
```

It has 2 holes more than the nominal charges would give. It started from the atoms of charge 0, with that cation's neighbours drawn in. In 35 steps F fell by 3.42 eV, E0 ended at −1531.5899 eV, and the largest force ended at 0.165 eV/Å. Its electrons are even in number, and this run had no unpaired spins. The relaxation and the second sampling of k took 171 min of wall time on 16 CPU cores.

Its atoms are Al 1, Se 2 to 3, Br 4 to 69, Lu 70 to 72 and Ta 73 to 81. These are the relaxed atoms nearest to the defect, and any others that moved far.

| Atom | From the defect (Å) | Offset x, y, z (Å) | Moved (Å) |
|---|---|---|---|
| Al1 (the defect's) | 0.00 | 0.00 0.00 0.00 | 0.71 |
| Br49 | 2.38 | −1.21 1.96 0.62 | 0.22 |
| Br59 | 2.40 | 1.01 −0.85 2.00 | 0.34 |
| Br68 | 2.48 | 1.99 1.33 −0.64 | 0.31 |
| Br54 | 2.49 | −0.15 −0.50 −2.44 | 1.54 |
| Br55 | 2.50 | −1.99 −1.48 0.29 | 0.28 |
| Br62 | 2.94 | 1.07 −2.42 −1.28 | 0.64 |
| Lu72 | 3.79 | 3.38 0.60 1.61 | 0.14 |
| Lu71 | 3.80 | −3.42 0.47 1.57 | 0.18 |
| Br65 | 4.49 | −2.24 −0.30 3.88 | 0.05 |
| Br53 | 4.59 | 2.24 2.58 3.06 | 0.10 |
| Br27 | 4.66 | 2.08 −4.15 0.45 | 0.52 |
| Br11 | 4.67 | 4.42 −1.51 0.06 | 0.09 |
| Br46 | 4.71 | −4.42 1.31 −0.96 | 0.07 |

These pairs are much closer than any of their kind in the perfect crystal: Br–Br at 2.55 Å and Br–Br at 2.65 Å.

VASP's levels round the last filled one were these, in eV.

```
 k-point     1 :       0.1880   -0.1880    0.5000
  band No.  band energies     occupation
    320      -0.4301      2.00000
    321      -0.4163      2.00000
    322      -0.3854      2.00000
    323      -0.3762      2.00000
    324      -0.3232      2.00000
    325      -0.2860      2.00000
    326       1.0455      0.00000
    327       1.5231      0.00000
    328       1.7124      0.00000
    329       1.9376      0.00000
    330       2.0672      0.00000
    331       2.0832      0.00000
```

The mean potential at the atoms differs from the perfect cell's so that +0.021 eV is added to each, and the perfect cell's highest filled level, −0.452 eV, is taken away. The shares are from VASP's projections on the atoms.

| Band | Level (eV) | Filling | Atoms spanned | Largest shares |
|---|---|---|---|---|
| 324 | 0.15 | 1.00 | 19.8 | Br52 11%, Br51 7%, Br58 7% |
| 325 | 0.19 | 1.00 | 22.1 | Br14 8%, Br30 8%, Br8 7% |
| 326 | 1.52 | 0.00 | 3 | Br62 46%, Br54 29%, Br27 20% |
| 327 | 2.00 | 0.00 | 4.3 | Se3 39%, Br46 20%, Br33 19% |

VASP's potentials at the atoms were these, in eV.

```
       1 -83.7905       2 -65.0687       3 -65.2405       4 -69.4569       5 -69.1305
       6 -68.9077       7 -69.4143       8 -68.9399       9 -69.3526      10 -69.9181
      11 -69.7509      12 -69.4572      13 -69.0572      14 -68.9950      15 -69.1201
      16 -69.4259      17 -69.0743      18 -69.8470      19 -69.4786      20 -69.4604
      21 -69.2820      22 -68.9251      23 -69.4265      24 -69.8799      25 -69.5204
      26 -69.4220      27 -70.2240      28 -68.8882      29 -69.4084      30 -68.9194
      31 -69.3110      32 -70.0780      33 -69.7609      34 -69.4065      35 -69.0563
      36 -68.9855      37 -69.0962      38 -69.4109      39 -69.0564      40 -70.3904
      41 -69.5333      42 -69.4752      43 -69.3579      44 -68.9444      45 -69.4636
      46 -69.8671      47 -69.5164      48 -69.4544      49 -69.7311      50 -68.9066
      51 -69.3855      52 -68.9239      53 -69.3000      54 -70.4475      55 -69.4443
      56 -69.4225      57 -69.0398      58 -69.0020      59 -69.6196      60 -69.4184
      61 -69.0252      62 -70.8868      63 -69.5262      64 -69.4645      65 -69.3280
      66 -68.9093      67 -69.4173      68 -69.4801      69 -69.5602      70 -42.7497
      71 -42.6418      72 -42.5865      73 -49.4164      74 -49.4726      75 -49.5573
      76 -49.4004      77 -49.4822      78 -49.5313      79 -49.4158      80 -49.4850
      81 -49.5231
```

The point-charge model gives +0.191 eV for the images. Beyond 5.87 Å the 58 far atoms' potentials differ from the model's by +0.024 V, with a scatter of 0.128 V. So E_corr = 0.191 − (+1)(0.024) = +0.167 eV.

E_defect − E_perfect = −1531.5899 − (−1535.4937) = 3.904 eV.

With the second sampling of k the same atoms gave this.

```
   1 F= -.15315525E+04 E0= -.15315525E+04  d E =-.118808E-20
```

There the difference is −1531.5525 − (−1535.4859) = 3.933 eV. The error bar is √(0.030² + 0.128² + 0.010²), which is rounded to 0.13 eV.

Against the pure elements, with E_F = 0, E_f = 3.904 + (0.167) + (−14.157) − (−6.666) + (+1)(−0.803) = −4.22 ± 0.13 eV. It becomes −4.22 + (−0.81) − (−4.93) = −0.10 eV when Br-rich and −4.22 + (0.01) − (−4.32) = 0.10 eV when Br-poor.

##### Charge +1, another start, with two parallel spins

VASP printed this energy after each step of the relaxation, in eV, and then these last iterations.

```
   1 F= -.15310652E+04 E0= -.15310583E+04  d E =-.138195E-01  mag=     2.0000
   1 F= -.15310708E+04 E0= -.15310646E+04  d E =-.153107E+04  mag=     2.0000
   2 F= -.15310757E+04 E0= -.15310696E+04  d E =-.153108E+04  mag=     2.0000
   3 F= -.15310758E+04 E0= -.15310695E+04  d E =-.153108E+04  mag=     2.0000
   4 F= -.15310768E+04 E0= -.15310706E+04  d E =-.153108E+04  mag=     2.0000
   5 F= -.15310763E+04 E0= -.15310703E+04  d E =-.153108E+04  mag=     2.0000
   6 F= -.15310772E+04 E0= -.15310712E+04  d E =-.153108E+04  mag=     2.0000
   7 F= -.15310768E+04 E0= -.15310709E+04  d E =-.153108E+04  mag=     2.0000
   8 F= -.15310779E+04 E0= -.15310720E+04  d E =-.153108E+04  mag=     2.0000
   1 F= -.15310782E+04 E0= -.15310725E+04  d E =-.113204E-01  mag=     2.0000
   1 F= -.15307596E+04 E0= -.15307557E+04  d E =-.775402E-02  mag=     2.0000
   1 F= -.15310781E+04 E0= -.15310723E+04  d E =-.114507E-01  mag=     2.0000
   1 F= -.15310786E+04 E0= -.15310733E+04  d E =-.106787E-01  mag=     2.0000

       N       E                     dE             d eps       ncg     rms          rms(c)
...
DAV:   5    -0.153108764630E+04    0.13890E-02   -0.10579E-01  1608   0.603E-01    0.636E-01
DAV:   6    -0.153108238252E+04    0.52638E-02   -0.32259E-02  1936   0.356E-01    0.314E-01
DAV:   7    -0.153107851168E+04    0.38708E-02   -0.18412E-02  2008   0.337E-01    0.279E-01
DAV:   8    -0.153107880275E+04   -0.29106E-03   -0.11449E-02  1744   0.190E-01    0.151E-01
DAV:   9    -0.153107852925E+04    0.27350E-03   -0.64999E-03  1704   0.179E-01    0.175E-01
DAV:  10    -0.153107860005E+04   -0.70802E-04   -0.15061E-03  1280   0.830E-02
   1 F= -.15310786E+04 E0= -.15310733E+04  d E =-.106787E-01  mag=     2.0000

  free  energy   TOTEN  =     -1531.07860005 eV
  energy  without entropy=    -1531.06792135  energy(sigma->0) =    -1531.07326070
```

It started from the neutral state's atoms. In 13 steps F fell by 0.01 eV, E0 ended at −1531.0733 eV, and the largest force ended at 0.057 eV/Å. The cell's moment was held at 2.00 μB. The relaxation and the second sampling of k took 53 min of wall time on 16 CPU cores.

Its atoms are Al 1, Se 2 to 3, Br 4 to 69, Lu 70 to 72 and Ta 73 to 81. These are the relaxed atoms nearest to the defect, and any others that moved far or hold much spin, with the moments that VASP found in their spheres.

| Atom | From the defect (Å) | Offset x, y, z (Å) | Moved (Å) | Moment (μB) |
|---|---|---|---|---|
| Al1 (the defect's) | 0.00 | 0.00 0.00 0.00 | 0.40 | 0.00 |
| Br54 | 2.47 | −0.81 0.47 −2.28 | 0.46 | 0.35 |
| Br59 | 2.47 | 1.05 −0.87 2.06 | 0.10 | 0.01 |
| Br49 | 2.48 | −1.09 1.95 1.06 | 0.12 | 0.01 |
| Br62 | 2.48 | 0.89 −1.79 −1.47 | 0.18 | 0.38 |
| Br55 | 2.53 | −2.02 −1.45 0.48 | 0.18 | 0.00 |
| Br68 | 2.53 | 2.02 1.46 −0.47 | 0.18 | 0.00 |
| Lu72 | 3.83 | 3.32 0.66 1.79 | 0.03 | 0.00 |
| Lu71 | 3.83 | −3.34 0.52 1.80 | 0.12 | 0.00 |
| Br46 | 4.70 | −4.44 1.43 −0.61 | 0.04 | 0.00 |
| Br11 | 4.70 | 4.46 −1.44 0.35 | 0.03 | 0.00 |
| Br65 | 4.74 | −2.23 −0.21 4.17 | 0.03 | 0.01 |
| Br53 | 4.77 | 2.20 2.63 3.31 | 0.03 | 0.01 |
| Br27 | 4.91 | 2.19 −4.29 0.98 | 0.17 | 0.03 |

These pairs are much closer than any of their kind in the perfect crystal: Br–Br at 2.94 Å.

VASP's levels round the last filled one were these, in eV.

```
 spin component 1
 k-point     1 :       0.1880   -0.1880    0.5000
  band No.  band energies     occupation
    321      -0.5759      1.00000
    322      -0.5634      1.00000
    323      -0.5543      1.00000
    324      -0.5404      1.00000
    325      -0.5361      1.00000
    326      -0.5215      1.00000
    327       1.7514      0.00000
    328       1.8924      0.00000
    329       1.9353      0.00000
    330       1.9388      0.00000
    331       1.9528      0.00000
    332       2.0156      0.00000
 spin component 2
 k-point     1 :       0.1880   -0.1880    0.5000
  band No.  band energies     occupation
    319      -0.5638      1.00000
    320      -0.5496      1.00000
    321      -0.5353      0.99968
    322      -0.5295      0.99868
    323      -0.5156      0.97847
    324      -0.4948      0.70868
    325      -0.4802      0.31449
    326       0.5579      0.00000
    327       1.7554      0.00000
    328       1.8939      0.00000
    329       1.9341      0.00000
    330       1.9368      0.00000
```

The mean potential at the atoms differs from the perfect cell's so that +0.028 eV is added to each, and the perfect cell's highest filled level, −0.452 eV, is taken away. The shares are from VASP's projections on the atoms.

| Spin | Band | Level (eV) | Filling | Atoms spanned | Largest shares |
|---|---|---|---|---|---|
| up | 326 | −0.04 | 1.00 | 9.9 | Br62 21%, Br54 18%, Br27 13% |
| up | 327 | 2.23 | 0.00 | 6.2 | Se3 29%, Se2 15%, Br33 15% |
| down | 324 | −0.02 | 0.71 | 35.3 | Br17 7%, Br57 6%, Br39 6% |
| down | 325 | 0.00 | 0.31 | 29.2 | Br8 8%, Br14 8%, Br44 5% |
| down | 326 | 1.04 | 0.00 | 2.4 | Br62 48%, Br54 44%, Br27 3% |

The orbital that holds the hole, or part of it, spans 35.3 atoms and lies near the valence band's edge, so the hole has gone to the band. Another start for this charge left no carrier in a band, and that one counts as the defect's own state. Its cell's energy is 0.52 eV lower than this.

##### Charge 0

VASP printed this energy after each step of the relaxation, in eV, and then these last iterations.

```
   1 F= -.15306997E+04 E0= -.15306996E+04  d E =-.283485E-03  mag=     0.9995
   1 F= -.15312368E+04 E0= -.15312368E+04  d E =-.153124E+04  mag=    -0.9926
   2 F= -.15313572E+04 E0= -.15313572E+04  d E =-.153136E+04  mag=    -0.9999
   3 F= -.15314849E+04 E0= -.15314849E+04  d E =-.153148E+04  mag=    -1.0001
   4 F= -.15314521E+04 E0= -.15314521E+04  d E =-.153145E+04  mag=    -0.9992
   5 F= -.15315306E+04 E0= -.15315306E+04  d E =-.153153E+04  mag=    -0.9997
   6 F= -.15315443E+04 E0= -.15315443E+04  d E =-.153154E+04  mag=    -0.9995
   7 F= -.15315469E+04 E0= -.15315469E+04  d E =-.153155E+04  mag=    -0.9998
   8 F= -.15315479E+04 E0= -.15315479E+04  d E =-.153155E+04  mag=    -1.0007
   9 F= -.15315486E+04 E0= -.15315486E+04  d E =-.153155E+04  mag=    -0.9996
  10 F= -.15315490E+04 E0= -.15315490E+04  d E =-.153155E+04  mag=    -1.0009
  11 F= -.15315493E+04 E0= -.15315493E+04  d E =-.153155E+04  mag=    -1.0002
  12 F= -.15315494E+04 E0= -.15315494E+04  d E =-.153155E+04  mag=    -0.9997
  13 F= -.15315498E+04 E0= -.15315498E+04  d E =-.153155E+04  mag=    -0.9996
   1 F= -.15315498E+04 E0= -.15315498E+04  d E =-.246932E-54  mag=    -1.0000

       N       E                     dE             d eps       ncg     rms          rms(c)
...
DAV:   6    -0.153155331967E+04    0.21941E-02   -0.52172E-03  1828   0.282E-01    0.124E-01
DAV:   7    -0.153155148711E+04    0.18326E-02   -0.28660E-03  1832   0.252E-01    0.626E-02
DAV:   8    -0.153154975821E+04    0.17289E-02   -0.36896E-03  1688   0.293E-01    0.984E-02
DAV:   9    -0.153154969201E+04    0.66202E-04   -0.51366E-03  1664   0.166E-01    0.671E-02
DAV:  10    -0.153154985741E+04   -0.16540E-03   -0.20466E-03  1456   0.831E-02    0.936E-02
DAV:  11    -0.153154978961E+04    0.67800E-04   -0.10791E-04   800   0.463E-02
   1 F= -.15315498E+04 E0= -.15315498E+04  d E =-.246932E-54  mag=    -1.0000

  free  energy   TOTEN  =     -1531.54978961 eV
  energy  without entropy=    -1531.54978961  energy(sigma->0) =    -1531.54978961
```

It has 1 hole more than the nominal charges would give. It started from PET-OMat's structure, with the bonds round one or two ions bent to hold the extra charge, slightly shaken. In 15 steps F fell by 0.85 eV, E0 ended at −1531.5498 eV, and the largest force ended at 0.042 eV/Å. The cell's moment is −1.00 μB. The relaxation and the second sampling of k took 75 min of wall time on 16 CPU cores.

Its atoms are Al 1, Se 2 to 3, Br 4 to 69, Lu 70 to 72 and Ta 73 to 81. These are the relaxed atoms nearest to the defect, and any others that moved far or hold much spin, with the moments that VASP found in their spheres.

| Atom | From the defect (Å) | Offset x, y, z (Å) | Moved (Å) | Moment (μB) |
|---|---|---|---|---|
| Al1 (the defect's) | 0.00 | 0.00 0.00 0.00 | 0.39 | 0.00 |
| Br54 | 2.46 | −0.82 0.48 −2.27 | 0.45 | −0.34 |
| Br62 | 2.47 | 0.88 −1.78 −1.47 | 0.19 | −0.37 |
| Br49 | 2.47 | −1.08 1.95 1.07 | 0.12 | 0.00 |
| Br59 | 2.48 | 1.06 −0.88 2.06 | 0.10 | 0.00 |
| Br55 | 2.53 | −2.02 −1.45 0.49 | 0.17 | 0.00 |
| Br68 | 2.54 | 2.02 1.46 −0.47 | 0.17 | 0.00 |
| Lu72 | 3.83 | 3.33 0.65 1.77 | 0.04 | 0.00 |
| Lu71 | 3.84 | −3.34 0.52 1.81 | 0.12 | 0.00 |
| Br46 | 4.69 | −4.43 1.43 −0.60 | 0.04 | 0.00 |
| Br11 | 4.72 | 4.47 −1.45 0.35 | 0.02 | 0.00 |
| Br65 | 4.75 | −2.24 −0.23 4.18 | 0.02 | 0.00 |
| Br53 | 4.75 | 2.21 2.61 3.30 | 0.01 | 0.00 |
| Br48 | 4.90 | −2.15 −2.75 −3.44 | 0.08 | 0.00 |

These pairs are much closer than any of their kind in the perfect crystal: Br–Br at 2.94 Å.

VASP's levels round the last filled one were these, in eV.

```
 spin component 1
 k-point     1 :       0.1880   -0.1880    0.5000
  band No.  band energies     occupation
    320      -0.5490      1.00000
    321      -0.5474      1.00000
    322      -0.5255      1.00000
    323      -0.4996      1.00000
    324      -0.4734      1.00000
    325      -0.4452      1.00000
    326       0.5167      0.00000
    327       1.6758      0.00000
    328       1.8208      0.00000
    329       1.9685      0.00000
    330       1.9739      0.00000
    331       1.9813      0.00000
 spin component 2
 k-point     1 :       0.1880   -0.1880    0.5000
  band No.  band energies     occupation
    321      -0.5493      1.00000
    322      -0.5425      1.00000
    323      -0.5284      1.00000
    324      -0.5075      1.00000
    325      -0.4745      1.00000
    326      -0.4469      1.00000
    327       1.6720      0.00000
    328       1.8192      0.00000
    329       1.9684      0.00000
    330       1.9740      0.00000
    331       1.9812      0.00000
    332       2.0466      0.00000
```

The mean potential at the atoms differs from the perfect cell's so that +0.003 eV is added to each, and the perfect cell's highest filled level, −0.452 eV, is taken away. The shares are from VASP's projections on the atoms.

| Spin | Band | Level (eV) | Filling | Atoms spanned | Largest shares |
|---|---|---|---|---|---|
| up | 325 | 0.01 | 1.00 | 24.5 | Br14 8%, Br8 7%, Br58 6% |
| up | 326 | 0.97 | 0.00 | 2.4 | Br62 48%, Br54 44%, Br27 3% |
| down | 326 | 0.01 | 1.00 | 24.4 | Br14 8%, Br8 7%, Br58 6% |
| down | 327 | 2.13 | 0.00 | 6.2 | Se3 29%, Se2 16%, Br33 15% |

E_defect − E_perfect = −1531.5498 − (−1535.4937) = 3.944 eV.

With the second sampling of k the same atoms gave this.

```
   1 F= -.15315522E+04 E0= -.15315522E+04  d E =-.262173E-14  mag=    -0.9996
```

There the difference is −1531.5522 − (−1535.4859) = 3.934 eV. The error bar is √(0.010² + 0.001²), which is rounded to 0.01 eV.

Against the pure elements, with E_F = 0, E_f = 3.944 + (−14.157) − (−6.666) = −3.55 ± 0.01 eV. It becomes −3.55 + (−0.81) − (−4.93) = 0.58 eV when Br-rich and −3.55 + (0.01) − (−4.32) = 0.78 eV when Br-poor.

##### Charge −1

VASP printed this energy after each step of the relaxation, in eV, and then these last iterations.

```
   1 F= -.15310290E+04 E0= -.15310290E+04  d E =-.489221E-22
   1 F= -.15311365E+04 E0= -.15311365E+04  d E =-.153114E+04
   2 F= -.15313159E+04 E0= -.15313159E+04  d E =-.153132E+04
   3 F= -.15313106E+04 E0= -.15313106E+04  d E =-.153131E+04
   4 F= -.15313406E+04 E0= -.15313406E+04  d E =-.153134E+04
   5 F= -.15313373E+04 E0= -.15313373E+04  d E =-.153134E+04
   6 F= -.15313444E+04 E0= -.15313444E+04  d E =-.153134E+04
   7 F= -.15313447E+04 E0= -.15313447E+04  d E =-.153134E+04
   8 F= -.15313461E+04 E0= -.15313461E+04  d E =-.153135E+04
   9 F= -.15313453E+04 E0= -.15313453E+04  d E =-.153135E+04
  10 F= -.15313470E+04 E0= -.15313470E+04  d E =-.153135E+04
  11 F= -.15313464E+04 E0= -.15313464E+04  d E =-.153135E+04
  12 F= -.15313472E+04 E0= -.15313472E+04  d E =-.153135E+04
  13 F= -.15313468E+04 E0= -.15313468E+04  d E =-.153135E+04
   1 F= -.15313475E+04 E0= -.15313475E+04  d E =-.184369E-18

       N       E                     dE             d eps       ncg     rms          rms(c)
DAV:   1    -0.153140669995E+04   -0.15314E+04   -0.14260E+00   776   0.230E+00    0.236E+00
DAV:   2    -0.153136474730E+04    0.41953E-01   -0.18488E-01   852   0.114E+00    0.675E-01
DAV:   3    -0.153134794539E+04    0.16802E-01   -0.59566E-02   944   0.574E-01    0.246E-01
DAV:   4    -0.153134744984E+04    0.49555E-03   -0.27933E-02   920   0.296E-01    0.169E-01
DAV:   5    -0.153134758949E+04   -0.13965E-03   -0.32711E-03   784   0.104E-01    0.149E-01
DAV:   6    -0.153134749494E+04    0.94546E-04   -0.24239E-04   408   0.678E-02
   1 F= -.15313475E+04 E0= -.15313475E+04  d E =-.184369E-18

  free  energy   TOTEN  =     -1531.34749494 eV
  energy  without entropy=    -1531.34749494  energy(sigma->0) =    -1531.34749494
```

At this charge every ion could keep its nominal one. It started from the perfect crystal's positions, slightly shaken. In 15 steps F fell by 0.32 eV, E0 ended at −1531.3475 eV, and the largest force ended at 0.050 eV/Å. Its electrons are even in number, and this run had no unpaired spins. The relaxation and the second sampling of k took 56 min of wall time on 16 CPU cores.

Its atoms are Al 1, Se 2 to 3, Br 4 to 69, Lu 70 to 72 and Ta 73 to 81. These are the relaxed atoms nearest to the defect, and any others that moved far.

| Atom | From the defect (Å) | Offset x, y, z (Å) | Moved (Å) |
|---|---|---|---|
| Al1 (the defect's) | 0.00 | 0.00 0.00 0.00 | 0.04 |
| Br62 | 2.36 | 1.00 −1.86 −1.04 | 0.09 |
| Br54 | 2.37 | −1.06 1.00 −1.87 | 0.16 |
| Br55 | 2.57 | −2.02 −1.40 0.74 | 0.08 |
| Br68 | 2.57 | 2.07 1.51 −0.20 | 0.10 |
| Br49 | 2.67 | −0.98 1.96 1.53 | 0.18 |
| Br59 | 2.72 | 1.07 −0.84 2.36 | 0.13 |
| Lu71 | 3.90 | −3.22 0.58 2.12 | 0.12 |
| Lu72 | 3.93 | 3.27 0.66 2.08 | 0.12 |
| Br48 | 4.48 | −2.06 −2.57 −3.03 | 0.07 |
| Br64 | 4.56 | 2.26 0.22 −3.95 | 0.08 |
| Br46 | 4.67 | −4.42 1.48 −0.24 | 0.03 |
| Br11 | 4.77 | 4.51 −1.41 0.68 | 0.03 |
| Br26 | 4.98 | 1.09 3.78 −3.04 | 0.04 |

VASP's levels round the last filled one were these, in eV.

```
 k-point     1 :       0.1880   -0.1880    0.5000
  band No.  band energies     occupation
    321      -0.5358      2.00000
    322      -0.4256      2.00000
    323      -0.1636      2.00000
    324      -0.0976      2.00000
    325      -0.0583      2.00000
    326       0.2655      2.00000
    327       1.7650      0.00000
    328       1.8512      0.00000
    329       1.8566      0.00000
    330       1.8637      0.00000
    331       1.9097      0.00000
    332       1.9448      0.00000
```

The mean potential at the atoms differs from the perfect cell's so that −0.011 eV is added to each, and the perfect cell's highest filled level, −0.452 eV, is taken away. The shares are from VASP's projections on the atoms.

| Band | Level (eV) | Filling | Atoms spanned | Largest shares |
|---|---|---|---|---|
| 323 | 0.28 | 1.00 | 4.9 | Br54 36%, Br62 21%, Br49 14% |
| 324 | 0.34 | 1.00 | 3 | Br54 52%, Br62 25%, Br55 5% |
| 325 | 0.38 | 1.00 | 3.6 | Br62 47%, Br54 21%, Br68 8% |
| 326 | 0.71 | 1.00 | 2.8 | Br62 50%, Br54 32%, Br59 6% |
| 327 | 2.21 | 0.00 | 7.1 | Se3 23%, Se2 20%, Br46 11% |

VASP's potentials at the atoms were these, in eV.

```
       1 -82.7768       2 -64.8584       3 -64.9169       4 -69.6825       5 -68.8712
       6 -69.2384       7 -69.6607       8 -69.2689       9 -69.3896      10 -69.6558
      11 -69.6315      12 -69.7301      13 -69.1839      14 -69.1953      15 -68.9778
      16 -69.7240      17 -69.1550      18 -69.6289      19 -69.5651      20 -69.7091
      21 -69.3205      22 -69.2006      23 -69.6606      24 -69.6609      25 -69.5978
      26 -69.7262      27 -68.9590      28 -69.2449      29 -69.6459      30 -69.2665
      31 -69.3416      32 -69.6454      33 -69.6288      34 -69.7518      35 -69.1645
      36 -69.1853      37 -68.9256      38 -69.7515      39 -69.1340      40 -69.6452
      41 -69.6085      42 -69.6824      43 -69.3781      44 -69.1631      45 -69.6556
      46 -69.6953      47 -69.5743      48 -69.7062      49 -68.7565      50 -69.2441
      51 -69.6744      52 -69.2733      53 -69.3424      54 -67.9619      55 -68.8936
      56 -69.7347      57 -69.1508      58 -69.2164      59 -68.6701      60 -69.7483
      61 -69.1234      62 -67.9069      63 -69.5708      64 -69.7060      65 -69.3556
      66 -69.1866      67 -69.6735      68 -68.8985      69 -69.6345      70 -42.4755
      71 -42.3575      72 -42.3260      73 -49.7454      74 -49.6371      75 -49.6929
      76 -49.7501      77 -49.6494      78 -49.6801      79 -49.7483      80 -49.6326
      81 -49.6705
```

The point-charge model gives +0.191 eV for the images. Beyond 5.87 Å the 57 far atoms' potentials differ from the model's by +0.003 V, with a scatter of 0.035 V. So E_corr = 0.191 − (−1)(0.003) = +0.194 eV.

E_defect − E_perfect = −1531.3475 − (−1535.4937) = 4.146 eV.

With the second sampling of k the same atoms gave this.

```
   1 F= -.15313533E+04 E0= -.15313533E+04  d E =-.100013E-19
```

There the difference is −1531.3533 − (−1535.4859) = 4.133 eV. The error bar is √(0.014² + 0.035² + 0.002²), which is rounded to 0.04 eV.

Against the pure elements, with E_F = 0, E_f = 4.146 + (0.194) + (−14.157) − (−6.666) + (−1)(−0.803) = −2.35 ± 0.04 eV. It becomes −2.35 + (−0.81) − (−4.93) = 1.78 eV when Br-rich and −2.35 + (0.01) − (−4.32) = 1.98 eV when Br-poor.

##### Its transition levels

Its lowest states cross where E_F = (−3.55 − (−4.22))/1 = 0.68 eV, from +1 to 0 and E_F = (−2.35 − (−3.55))/1 = 1.20 eV, from 0 to −1.

#### The Ti-on-Ta substitute, on site Ta2

##### Charge +1, started with one Se oxidised by two

VASP printed this energy after each step of the relaxation, in eV, and then these last iterations.

```
   1 F= -.14961537E+04 E0= -.14961485E+04  d E =-.104158E-01
   1 F= -.14984928E+04 E0= -.14984887E+04  d E =-.149849E+04
   2 F= -.14987498E+04 E0= -.14987485E+04  d E =-.149875E+04
   3 F= -.14989657E+04 E0= -.14989657E+04  d E =-.149897E+04
   4 F= -.14991666E+04 E0= -.14991666E+04  d E =-.149917E+04
   5 F= -.14992049E+04 E0= -.14992049E+04  d E =-.149920E+04
   6 F= -.14991536E+04 E0= -.14991536E+04  d E =-.149915E+04
   7 F= -.14992259E+04 E0= -.14992259E+04  d E =-.149923E+04
   8 F= -.14992318E+04 E0= -.14992318E+04  d E =-.149923E+04
   9 F= -.14992352E+04 E0= -.14992352E+04  d E =-.149924E+04
  10 F= -.14992362E+04 E0= -.14992362E+04  d E =-.149924E+04
  11 F= -.14992375E+04 E0= -.14992375E+04  d E =-.149924E+04
  12 F= -.14992378E+04 E0= -.14992378E+04  d E =-.149924E+04
  13 F= -.14992386E+04 E0= -.14992386E+04  d E =-.149924E+04
  14 F= -.14992385E+04 E0= -.14992385E+04  d E =-.149924E+04
  15 F= -.14992391E+04 E0= -.14992391E+04  d E =-.149924E+04
  16 F= -.14992391E+04 E0= -.14992391E+04  d E =-.149924E+04
   1 F= -.14992394E+04 E0= -.14992394E+04  d E =-.434969E-22

       N       E                     dE             d eps       ncg     rms          rms(c)
...
DAV:   2    -0.149926146905E+04    0.32559E-01   -0.24903E-01   884   0.163E+00    0.827E-01
DAV:   3    -0.149924183072E+04    0.19638E-01   -0.69554E-02  1048   0.949E-01    0.497E-01
DAV:   4    -0.149924096328E+04    0.86744E-03   -0.59877E-02   944   0.530E-01    0.368E-01
DAV:   5    -0.149923965942E+04    0.13039E-02   -0.13383E-02   928   0.276E-01    0.165E-01
DAV:   6    -0.149923952292E+04    0.13650E-03   -0.18217E-03   864   0.158E-01    0.101E-01
DAV:   7    -0.149923942687E+04    0.96046E-04   -0.46562E-04   456   0.557E-02
   1 F= -.14992394E+04 E0= -.14992394E+04  d E =-.434969E-22

  free  energy   TOTEN  =     -1499.23942687 eV
  energy  without entropy=    -1499.23942687  energy(sigma->0) =    -1499.23942687
```

It has 2 holes more than the nominal charges would give. It started from the atoms of charge 0, with that cation's neighbours drawn in. In 18 steps F fell by 3.09 eV, E0 ended at −1499.2394 eV, and the largest force ended at 0.037 eV/Å. Its electrons are even in number, and this run had no unpaired spins. The relaxation and the second sampling of k took 35 min of wall time on 16 CPU cores.

Its atoms are Ti 1, Se 2 to 4, Br 5 to 70, Lu 71 to 73 and Ta 74 to 81. These are the relaxed atoms nearest to the defect, and any others that moved far.

| Atom | From the defect (Å) | Offset x, y, z (Å) | Moved (Å) |
|---|---|---|---|
| Ti1 (the defect's) | 0.00 | 0.00 0.00 0.00 | 0.67 |
| Br45 | 2.31 | −1.60 −1.49 0.74 | 0.25 |
| Br43 | 2.34 | −0.61 1.93 1.17 | 0.20 |
| Br46 | 2.42 | −0.69 0.82 −2.17 | 0.22 |
| Br8 | 2.63 | 1.33 −1.90 −1.25 | 0.21 |
| Br49 | 2.70 | 1.98 −0.41 1.78 | 0.71 |
| Br59 | 2.85 | 2.65 1.04 0.09 | 0.56 |
| Ta80 | 3.98 | 0.45 −1.30 −3.74 | 0.15 |
| Br9 | 4.25 | −1.58 −2.50 −3.05 | 0.12 |
| Br37 | 4.29 | −4.06 1.33 −0.40 | 0.06 |
| Br51 | 4.46 | 2.40 0.23 −3.76 | 0.15 |
| Br41 | 4.55 | −1.76 −0.10 4.20 | 0.03 |
| Br11 | 4.90 | −0.33 −3.61 3.29 | 0.16 |
| Br30 | 5.02 | −1.78 4.52 −1.26 | 0.05 |

These pairs are much closer than any of their kind in the perfect crystal: Br–Br at 2.33 Å.

VASP's levels round the last filled one were these, in eV.

```
 k-point     1 :       0.1880   -0.1880    0.5000
  band No.  band energies     occupation
    321      -0.4494      2.00000
    322      -0.4403      2.00000
    323      -0.4264      2.00000
    324      -0.3913      2.00000
    325      -0.3609      2.00000
    326      -0.3497      2.00000
    327       0.3511      0.00000
    328       1.1953      0.00000
    329       1.3229      0.00000
    330       1.4391      0.00000
    331       1.8700      0.00000
    332       1.8922      0.00000
```

The mean potential at the atoms differs from the perfect cell's so that +0.030 eV is added to each, and the perfect cell's highest filled level, −0.452 eV, is taken away. The shares are from VASP's projections on the atoms.

| Band | Level (eV) | Filling | Atoms spanned | Largest shares |
|---|---|---|---|---|
| 325 | 0.12 | 1.00 | 12.1 | Br62 17%, Br14 13%, Br36 9% |
| 326 | 0.13 | 1.00 | 12.4 | Br40 15%, Br58 15%, Br66 11% |
| 327 | 0.83 | 0.00 | 2.3 | Br59 47%, Br49 45% |
| 328 | 1.68 | 0.00 | 1.4 | Ti1 85%, Br43 8% |
| 329 | 1.81 | 0.00 | 1.5 | Ti1 82%, Br45 7%, Br46 4% |
| 330 | 1.92 | 0.00 | 1.5 | Ti1 81%, Br45 6%, Br43 6% |

VASP's potentials at the atoms were these, in eV.

```
       1 -63.0230       2 -64.8124       3 -64.7820       4 -64.8101       5 -69.6614
       6 -68.8645       7 -69.1028       8 -69.8371       9 -69.3944      10 -69.1520
      11 -69.5160      12 -69.5530      13 -70.0009      14 -68.9250      15 -69.2154
      16 -68.9635      17 -69.6125      18 -68.8943      19 -69.5226      20 -69.3521
      21 -69.6660      22 -69.1203      23 -69.1436      24 -69.5728      25 -69.5929
      26 -69.3636      27 -69.6316      28 -68.9043      29 -69.1768      30 -69.5712
      31 -69.1164      32 -69.1364      33 -69.5191      34 -69.5274      35 -69.6019
      36 -68.9010      37 -69.1840      38 -68.8242      39 -69.6635      40 -68.8857
      41 -69.4935      42 -69.3732      43 -69.7364      44 -69.1492      45 -69.9818
      46 -70.2665      47 -69.5288      48 -69.3693      49 -71.8831      50 -68.9273
      51 -69.3584      52 -69.5770      53 -69.1550      54 -69.1446      55 -69.5155
      56 -69.5802      57 -69.6159      58 -68.9004      59 -71.6689      60 -68.9294
      61 -69.7994      62 -68.8837      63 -69.5145      64 -69.3588      65 -69.6381
      66 -69.1248      67 -69.1491      68 -69.5719      69 -69.5588      70 -69.3855
      71 -42.3341      72 -42.3043      73 -42.3147      74 -49.5927      75 -49.6423
      76 -49.4443      77 -49.6361      78 -49.6243      79 -49.4216      80 -49.7581
      81 -49.4203
```

The point-charge model gives +0.191 eV for the images. Beyond 5.87 Å the 56 far atoms' potentials differ from the model's by −0.010 V, with a scatter of 0.081 V. So E_corr = 0.191 − (+1)(−0.010) = +0.201 eV.

E_defect − E_perfect = −1499.2394 − (−1535.4937) = 36.254 eV.

With the second sampling of k the same atoms gave this.

```
   1 F= -.14992423E+04 E0= -.14992423E+04  d E =-.192939E-17
```

There the difference is −1499.2423 − (−1535.4859) = 36.244 eV. The error bar is √(0.011² + 0.081² + 0.005²), which is rounded to 0.08 eV.

Against the pure elements, with E_F = 0, E_f = 36.254 + (0.201) + (−48.413) − (−12.715) + (+1)(−0.803) = −0.05 ± 0.08 eV. It becomes −0.05 + (−6.30) − (−6.68) = 0.33 eV when Br-rich and −0.05 + (−5.28) − (−5.86) = 0.54 eV when Br-poor.

##### Charge +1, another start, with two parallel spins

VASP printed this energy after each step of the relaxation, in eV, and then these last iterations.

```
   1 F= -.14990439E+04 E0= -.14990367E+04  d E =-.144716E-01  mag=     1.9999
   1 F= -.14990499E+04 E0= -.14990435E+04  d E =-.149905E+04  mag=     2.0000
   2 F= -.14990550E+04 E0= -.14990488E+04  d E =-.149906E+04  mag=     2.0000
   3 F= -.14990545E+04 E0= -.14990486E+04  d E =-.149905E+04  mag=     2.0000
   4 F= -.14990568E+04 E0= -.14990510E+04  d E =-.149906E+04  mag=     2.0000
   1 F= -.14990568E+04 E0= -.14990513E+04  d E =-.109519E-01  mag=     2.0000

       N       E                     dE             d eps       ncg     rms          rms(c)
...
DAV:   3    -0.149906533085E+04    0.58293E-01   -0.33461E-01  1592   0.103E+00    0.110E+00
DAV:   4    -0.149905681500E+04    0.85158E-02   -0.15222E-01  1496   0.572E-01    0.624E-01
DAV:   5    -0.149905649127E+04    0.32373E-03   -0.36811E-02  1660   0.350E-01    0.320E-01
DAV:   6    -0.149905707674E+04   -0.58547E-03   -0.12192E-02  1840   0.184E-01    0.284E-01
DAV:   7    -0.149905672339E+04    0.35334E-03   -0.45747E-03  1732   0.151E-01    0.136E-01
DAV:   8    -0.149905676690E+04   -0.43506E-04   -0.14788E-03  1384   0.960E-02
   1 F= -.14990568E+04 E0= -.14990513E+04  d E =-.109519E-01  mag=     2.0000

  free  energy   TOTEN  =     -1499.05676690 eV
  energy  without entropy=    -1499.04581504  energy(sigma->0) =    -1499.05129097
```

It started from the neutral state's atoms. In 6 steps F fell by 0.01 eV, E0 ended at −1499.0513 eV, and the largest force ended at 0.033 eV/Å. The cell's moment was held at 2.00 μB. The relaxation and the second sampling of k took 25 min of wall time on 16 CPU cores.

Its atoms are Ti 1, Se 2 to 4, Br 5 to 70, Lu 71 to 73 and Ta 74 to 81. These are the relaxed atoms nearest to the defect, and any others that moved far or hold much spin, with the moments that VASP found in their spheres.

| Atom | From the defect (Å) | Offset x, y, z (Å) | Moved (Å) | Moment (μB) |
|---|---|---|---|---|
| Ti1 (the defect's) | 0.00 | 0.00 0.00 0.00 | 0.38 | −0.03 |
| Br43 | 2.34 | −0.86 1.91 1.03 | 0.15 | 0.01 |
| Br45 | 2.37 | −1.68 −1.58 0.55 | 0.17 | 0.02 |
| Br49 | 2.49 | 1.56 −0.76 1.79 | 0.34 | 0.34 |
| Br46 | 2.51 | −0.76 0.70 −2.29 | 0.04 | 0.01 |
| Br59 | 2.59 | 2.34 1.05 −0.33 | 0.33 | 0.40 |
| Br8 | 2.80 | 1.19 −2.05 −1.49 | 0.14 | 0.05 |
| Ta80 | 4.09 | 0.29 −1.36 −3.85 | 0.08 | −0.01 |
| Br41 | 4.46 | −2.01 −0.19 3.98 | 0.02 | 0.01 |
| Br9 | 4.46 | −1.78 −2.57 −3.18 | 0.04 | 0.07 |
| Br37 | 4.48 | −4.27 1.23 −0.61 | 0.05 | 0.02 |
| Br51 | 4.63 | 2.25 0.12 −4.04 | 0.07 | 0.01 |
| Br55 | 4.83 | 2.56 2.65 3.13 | 0.05 | 0.01 |
| Br11 | 4.89 | −0.59 −3.75 3.10 | 0.12 | 0.01 |

These pairs are much closer than any of their kind in the perfect crystal: Br–Br at 2.89 Å.

VASP's levels round the last filled one were these, in eV.

```
 spin component 1
 k-point     1 :       0.1880   -0.1880    0.5000
  band No.  band energies     occupation
    322      -0.5612      1.00000
    323      -0.5558      1.00000
    324      -0.5405      1.00000
    325      -0.5323      1.00000
    326      -0.5280      1.00000
    327      -0.5226      1.00000
    328       1.6929      0.00000
    329       1.7475      0.00000
    330       1.7811      0.00000
    331       1.8416      0.00000
    332       1.8666      0.00000
    333       1.9431      0.00000
 spin component 2
 k-point     1 :       0.1880   -0.1880    0.5000
  band No.  band energies     occupation
    320      -0.5443      1.00000
    321      -0.5328      0.99996
    322      -0.5176      0.99806
    323      -0.5079      0.98615
    324      -0.4985      0.93851
    325      -0.4888      0.80258
    326      -0.4683      0.27474
    327       0.4094      0.00000
    328       1.6855      0.00000
    329       1.7516      0.00000
    330       1.7826      0.00000
    331       1.8419      0.00000
```

The mean potential at the atoms differs from the perfect cell's so that +0.037 eV is added to each, and the perfect cell's highest filled level, −0.452 eV, is taken away. The shares are from VASP's projections on the atoms.

| Spin | Band | Level (eV) | Filling | Atoms spanned | Largest shares |
|---|---|---|---|---|---|
| up | 327 | −0.03 | 1.00 | 29.8 | Br14 8%, Br62 7%, Br22 6% |
| up | 328 | 2.18 | 0.00 | 1.5 | Ti1 82%, Br43 5% |
| down | 325 | 0.00 | 0.80 | 33.8 | Br14 7%, Br62 6%, Br58 5% |
| down | 326 | 0.02 | 0.27 | 27.1 | Br9 10%, Br8 7%, Br15 6% |
| down | 327 | 0.90 | 0.00 | 2.5 | Br59 47%, Br49 43% |

The orbital that holds the hole, or part of it, spans 33.8 atoms and lies near the valence band's edge, so the hole has gone to the band. Another start for this charge left no carrier in a band, and that one counts as the defect's own state. Its cell's energy is 0.19 eV lower than this.

##### Charge 0

VASP printed this energy after each step of the relaxation, in eV, and then these last iterations.

```
   1 F= -.14985255E+04 E0= -.14985241E+04  d E =-.274524E-02  mag=     0.9996
   1 F= -.14992804E+04 E0= -.14992801E+04  d E =-.149928E+04  mag=     0.9990
   2 F= -.14993006E+04 E0= -.14993005E+04  d E =-.149930E+04  mag=     1.0011
   3 F= -.14993151E+04 E0= -.14993150E+04  d E =-.149932E+04  mag=     1.0010
   4 F= -.14993235E+04 E0= -.14993235E+04  d E =-.149932E+04  mag=     1.0009
   5 F= -.14993464E+04 E0= -.14993464E+04  d E =-.149935E+04  mag=     1.0003
   6 F= -.14993826E+04 E0= -.14993826E+04  d E =-.149938E+04  mag=     1.0008
   7 F= -.14993725E+04 E0= -.14993725E+04  d E =-.149937E+04  mag=     0.9998
   8 F= -.14994461E+04 E0= -.14994461E+04  d E =-.149945E+04  mag=     1.0003
   9 F= -.14994797E+04 E0= -.14994797E+04  d E =-.149948E+04  mag=     1.0006
  10 F= -.14995082E+04 E0= -.14995082E+04  d E =-.149951E+04  mag=     0.9999
  11 F= -.14995109E+04 E0= -.14995109E+04  d E =-.149951E+04  mag=     1.0002
  12 F= -.14995148E+04 E0= -.14995148E+04  d E =-.149951E+04  mag=     1.0003
  13 F= -.14995156E+04 E0= -.14995156E+04  d E =-.149952E+04  mag=     0.9999
  14 F= -.14995178E+04 E0= -.14995178E+04  d E =-.149952E+04  mag=     1.0000
  15 F= -.14995178E+04 E0= -.14995178E+04  d E =-.149952E+04  mag=     1.0001
  16 F= -.14995186E+04 E0= -.14995186E+04  d E =-.149952E+04  mag=     1.0000
  17 F= -.14995184E+04 E0= -.14995184E+04  d E =-.149952E+04  mag=     1.0001
  18 F= -.14995191E+04 E0= -.14995191E+04  d E =-.149952E+04  mag=     1.0000
   1 F= -.14995192E+04 E0= -.14995192E+04  d E =-.458047E-28  mag=     1.0000

       N       E                     dE             d eps       ncg     rms          rms(c)
...
DAV:   2    -0.149955706170E+04    0.86481E-01   -0.33978E-01  1456   0.140E+00    0.110E+00
DAV:   3    -0.149951937917E+04    0.37683E-01   -0.12374E-01  1552   0.733E-01    0.402E-01
DAV:   4    -0.149951953597E+04   -0.15679E-03   -0.58452E-02  1680   0.410E-01    0.301E-01
DAV:   5    -0.149951969779E+04   -0.16182E-03   -0.83482E-03  1800   0.240E-01    0.252E-01
DAV:   6    -0.149951933845E+04    0.35934E-03   -0.19341E-03  1672   0.117E-01    0.128E-01
DAV:   7    -0.149951921566E+04    0.12279E-03   -0.10767E-03  1380   0.837E-02
   1 F= -.14995192E+04 E0= -.14995192E+04  d E =-.458047E-28  mag=     1.0000

  free  energy   TOTEN  =     -1499.51921566 eV
  energy  without entropy=    -1499.51921566  energy(sigma->0) =    -1499.51921566
```

It has 1 hole more than the nominal charges would give. It started from PET-OMat's structure, with the bonds round one or two ions bent to hold the extra charge, slightly shaken. In 20 steps F fell by 0.99 eV, E0 ended at −1499.5192 eV, and the largest force ended at 0.023 eV/Å. The cell's moment is 1.00 μB. The relaxation and the second sampling of k took 90 min of wall time on 16 CPU cores.

Its atoms are Ti 1, Se 2 to 4, Br 5 to 70, Lu 71 to 73 and Ta 74 to 81. These are the relaxed atoms nearest to the defect, and any others that moved far or hold much spin, with the moments that VASP found in their spheres.

| Atom | From the defect (Å) | Offset x, y, z (Å) | Moved (Å) | Moment (μB) |
|---|---|---|---|---|
| Ti1 (the defect's) | 0.00 | 0.00 0.00 0.00 | 0.37 | −0.02 |
| Br43 | 2.34 | −0.88 1.91 1.03 | 0.16 | 0.00 |
| Br45 | 2.37 | −1.68 −1.57 0.57 | 0.18 | 0.01 |
| Br49 | 2.49 | 1.58 −0.73 1.79 | 0.36 | 0.33 |
| Br46 | 2.51 | −0.78 0.71 −2.28 | 0.05 | 0.00 |
| Br59 | 2.59 | 2.33 1.09 −0.34 | 0.30 | 0.39 |
| Br8 | 2.78 | 1.19 −2.04 −1.47 | 0.14 | 0.00 |
| Ta80 | 4.07 | 0.26 −1.37 −3.82 | 0.09 | 0.00 |
| Br41 | 4.47 | −2.01 −0.17 3.98 | 0.03 | 0.00 |
| Br37 | 4.48 | −4.27 1.24 −0.59 | 0.04 | 0.00 |
| Br9 | 4.48 | −1.81 −2.56 −3.20 | 0.08 | 0.00 |
| Br51 | 4.60 | 2.23 0.14 −4.03 | 0.07 | 0.01 |
| Br55 | 4.85 | 2.55 2.67 3.14 | 0.06 | 0.00 |
| Br11 | 4.89 | −0.60 −3.73 3.11 | 0.12 | 0.01 |

These pairs are much closer than any of their kind in the perfect crystal: Br–Br at 2.89 Å.

VASP's levels round the last filled one were these, in eV.

```
 spin component 1
 k-point     1 :       0.1880   -0.1880    0.5000
  band No.  band energies     occupation
    322      -0.5426      1.00000
    323      -0.5219      1.00000
    324      -0.5135      1.00000
    325      -0.5009      1.00000
    326      -0.4759      1.00000
    327      -0.4524      1.00000
    328       1.6901      0.00000
    329       1.7107      0.00000
    330       1.7623      0.00000
    331       1.7847      0.00000
    332       1.8605      0.00000
    333       1.9499      0.00000
 spin component 2
 k-point     1 :       0.1880   -0.1880    0.5000
  band No.  band energies     occupation
    321      -0.5421      1.00000
    322      -0.5189      1.00000
    323      -0.5127      1.00000
    324      -0.4979      1.00000
    325      -0.4724      1.00000
    326      -0.4508      1.00000
    327       0.4377      0.00000
    328       1.6875      0.00000
    329       1.7092      0.00000
    330       1.7671      0.00000
    331       1.7857      0.00000
    332       1.8596      0.00000
```

The mean potential at the atoms differs from the perfect cell's so that +0.014 eV is added to each, and the perfect cell's highest filled level, −0.452 eV, is taken away. The shares are from VASP's projections on the atoms.

| Spin | Band | Level (eV) | Filling | Atoms spanned | Largest shares |
|---|---|---|---|---|---|
| up | 327 | 0.01 | 1.00 | 10.3 | Br8 19%, Br9 18%, Br61 10% |
| up | 328 | 2.16 | 0.00 | 4.7 | Ti1 43%, Se4 10%, Se2 9% |
| down | 326 | 0.01 | 1.00 | 10.5 | Br8 20%, Br9 18%, Br59 7% |
| down | 327 | 0.90 | 0.00 | 2.5 | Br59 48%, Br49 41% |

E_defect − E_perfect = −1499.5192 − (−1535.4937) = 35.975 eV.

With the second sampling of k the same atoms gave this.

```
   1 F= -.14995184E+04 E0= -.14995184E+04  d E =-.195136E-39  mag=     0.9999
```

There the difference is −1499.5184 − (−1535.4859) = 35.968 eV. The error bar is √(0.007² + 0.000²), which is rounded to 0.01 eV.

Against the pure elements, with E_F = 0, E_f = 35.975 + (−48.413) − (−12.715) = 0.28 ± 0.01 eV. It becomes 0.28 + (−6.30) − (−6.68) = 0.65 eV when Br-rich and 0.28 + (−5.28) − (−5.86) = 0.86 eV when Br-poor.

##### Charge −1

VASP printed this energy after each step of the relaxation, in eV, and then these last iterations.

```
   1 F= -.14993092E+04 E0= -.14993092E+04  d E =-.217282E-31
   1 F= -.14994084E+04 E0= -.14994084E+04  d E =-.149941E+04
   2 F= -.14994504E+04 E0= -.14994504E+04  d E =-.149945E+04
   3 F= -.14994558E+04 E0= -.14994558E+04  d E =-.149946E+04
   4 F= -.14994605E+04 E0= -.14994605E+04  d E =-.149946E+04
   5 F= -.14994600E+04 E0= -.14994600E+04  d E =-.149946E+04
   6 F= -.14994620E+04 E0= -.14994620E+04  d E =-.149946E+04
   1 F= -.14994626E+04 E0= -.14994626E+04  d E =-.110948E-17

       N       E                     dE             d eps       ncg     rms          rms(c)
...
DAV:   2    -0.149950421008E+04    0.10358E+00   -0.41850E-01   740   0.155E+00    0.122E+00
DAV:   3    -0.149946234542E+04    0.41865E-01   -0.15583E-01   808   0.825E-01    0.403E-01
DAV:   4    -0.149946268740E+04   -0.34199E-03   -0.64756E-02   880   0.435E-01    0.344E-01
DAV:   5    -0.149946287274E+04   -0.18533E-03   -0.63104E-03   792   0.163E-01    0.242E-01
DAV:   6    -0.149946269380E+04    0.17894E-03   -0.79840E-04   608   0.126E-01    0.138E-01
DAV:   7    -0.149946261247E+04    0.81332E-04   -0.11906E-03   728   0.925E-02
   1 F= -.14994626E+04 E0= -.14994626E+04  d E =-.110948E-17

  free  energy   TOTEN  =     -1499.46261247 eV
  energy  without entropy=    -1499.46261247  energy(sigma->0) =    -1499.46261247
```

At this charge every ion could keep its nominal one. It started from the perfect crystal's positions, slightly shaken. In 8 steps F fell by 0.15 eV, E0 ended at −1499.4626 eV, and the largest force ended at 0.023 eV/Å. Its electrons are even in number, and this run had no unpaired spins. The relaxation and the second sampling of k took 26 min of wall time on 16 CPU cores.

Its atoms are Ti 1, Se 2 to 4, Br 5 to 70, Lu 71 to 73 and Ta 74 to 81. These are the relaxed atoms nearest to the defect, and any others that moved far.

| Atom | From the defect (Å) | Offset x, y, z (Å) | Moved (Å) |
|---|---|---|---|
| Ti1 (the defect's) | 0.00 | 0.00 0.00 0.00 | 0.08 |
| Br49 | 2.38 | 1.10 −0.95 1.88 | 0.04 |
| Br43 | 2.39 | −1.08 1.92 0.92 | 0.03 |
| Br59 | 2.43 | 1.96 1.22 −0.75 | 0.04 |
| Br45 | 2.49 | −1.96 −1.51 0.29 | 0.09 |
| Br46 | 2.77 | −1.13 0.64 −2.45 | 0.04 |
| Br8 | 2.79 | 0.94 −2.03 −1.66 | 0.03 |
| Ta80 | 4.14 | −0.13 −1.28 −3.94 | 0.10 |
| Br41 | 4.42 | −2.38 −0.19 3.72 | 0.07 |
| Br55 | 4.44 | 2.19 2.56 2.90 | 0.04 |
| Br51 | 4.71 | 1.87 0.15 −4.32 | 0.03 |
| Br9 | 4.79 | −2.15 −2.62 −3.39 | 0.06 |
| Br37 | 4.83 | −4.61 1.23 −0.77 | 0.02 |
| Br67 | 4.83 | 4.59 −1.49 0.23 | 0.01 |

VASP's levels round the last filled one were these, in eV.

```
 k-point     1 :       0.1880   -0.1880    0.5000
  band No.  band energies     occupation
    322      -0.3455      2.00000
    323      -0.2312      2.00000
    324      -0.1560      2.00000
    325      -0.1019      2.00000
    326       0.0093      2.00000
    327       0.0646      2.00000
    328       1.5484      0.00000
    329       1.6212      0.00000
    330       1.7917      0.00000
    331       1.8889      0.00000
    332       1.9101      0.00000
    333       1.9422      0.00000
```

The mean potential at the atoms differs from the perfect cell's so that +0.002 eV is added to each, and the perfect cell's highest filled level, −0.452 eV, is taken away. The shares are from VASP's projections on the atoms.

| Band | Level (eV) | Filling | Atoms spanned | Largest shares |
|---|---|---|---|---|
| 322 | 0.11 | 1.00 | 9.2 | Br9 21%, Br51 16%, Br61 14% |
| 323 | 0.22 | 1.00 | 8.5 | Br46 21%, Br9 13%, Br8 13% |
| 324 | 0.30 | 1.00 | 6.4 | Br45 28%, Br59 25%, Br46 9% |
| 325 | 0.35 | 1.00 | 5.1 | Br45 37%, Br59 20%, Br51 10% |
| 326 | 0.46 | 1.00 | 5 | Br59 30%, Br43 25%, Br45 19% |
| 327 | 0.52 | 1.00 | 5 | Br49 29%, Br59 27%, Br45 19% |
| 328 | 2.00 | 0.00 | 9.5 | Se4 18%, Se3 15%, Se2 13% |

VASP's potentials at the atoms were these, in eV.

```
       1 -61.9696       2 -65.0316       3 -65.0436       4 -65.0560       5 -69.5942
       6 -69.1362       7 -69.1036       8 -69.0362       9 -68.8151      10 -69.4511
      11 -69.8763      12 -69.7941      13 -69.1772      14 -69.2342      15 -69.1295
      16 -68.9917      17 -69.6005      18 -69.2251      19 -69.8316      20 -69.6953
      21 -69.6198      22 -69.4652      23 -69.0705      24 -69.5806      25 -69.7998
      26 -69.7174      27 -69.6027      28 -69.0616      29 -69.0938      30 -69.5539
      31 -69.1487      32 -69.4595      33 -69.8439      34 -69.7961      35 -69.6337
      36 -69.2441      37 -69.1334      38 -69.0831      39 -69.6008      40 -69.2421
      41 -69.8627      42 -69.6821      43 -68.6883      44 -69.4395      45 -68.2656
      46 -69.0275      47 -69.7938      48 -69.7030      49 -68.6839      50 -69.1127
      51 -68.7733      52 -69.5503      53 -69.1358      54 -69.4469      55 -69.8678
      56 -69.8038      57 -69.6295      58 -69.2502      59 -68.2889      60 -69.0288
      61 -69.1544      62 -69.2251      63 -69.8448      64 -69.7006      65 -69.6200
      66 -69.4752      67 -69.0773      68 -69.5724      69 -69.7830      70 -69.7023
      71 -42.5734      72 -42.5993      73 -42.5956      74 -49.6150      75 -49.5728
      76 -49.7205      77 -49.6063      78 -49.5806      79 -49.7376      80 -49.3599
      81 -49.7269
```

The point-charge model gives +0.191 eV for the images. Beyond 5.87 Å the 58 far atoms' potentials differ from the model's by +0.006 V, with a scatter of 0.101 V. So E_corr = 0.191 − (−1)(0.006) = +0.197 eV.

E_defect − E_perfect = −1499.4626 − (−1535.4937) = 36.031 eV.

With the second sampling of k the same atoms gave this.

```
   1 F= -.14994557E+04 E0= -.14994557E+04  d E =-.462922E-28
```

There the difference is −1499.4557 − (−1535.4859) = 36.030 eV. The error bar is √(0.001² + 0.101² + 0.001²), which is rounded to 0.10 eV.

Against the pure elements, with E_F = 0, E_f = 36.031 + (0.197) + (−48.413) − (−12.715) + (−1)(−0.803) = 1.33 ± 0.10 eV. It becomes 1.33 + (−6.30) − (−6.68) = 1.71 eV when Br-rich and 1.33 + (−5.28) − (−5.86) = 1.91 eV when Br-poor.

##### Its transition levels

Its lowest states cross where E_F = (0.28 − (−0.05))/1 = 0.32 eV, from +1 to 0 and E_F = (1.33 − (0.28))/1 = 1.06 eV, from 0 to −1.

#### The W-on-Ta substitute, on site Ta3

##### Charge +1

VASP printed this energy after each step of the relaxation, in eV, and then these last iterations.

```
   1 F= -.15356230E+04 E0= -.15356230E+04  d E =-.122369E-14
   1 F= -.15353821E+04 E0= -.15353821E+04  d E =-.153538E+04
   2 F= -.15358298E+04 E0= -.15358298E+04  d E =-.153583E+04
   3 F= -.15358217E+04 E0= -.15358217E+04  d E =-.153582E+04
   4 F= -.15358691E+04 E0= -.15358691E+04  d E =-.153587E+04
   5 F= -.15358689E+04 E0= -.15358689E+04  d E =-.153587E+04
   6 F= -.15358737E+04 E0= -.15358737E+04  d E =-.153587E+04
   7 F= -.15358730E+04 E0= -.15358730E+04  d E =-.153587E+04
   8 F= -.15358747E+04 E0= -.15358747E+04  d E =-.153587E+04
   9 F= -.15358745E+04 E0= -.15358745E+04  d E =-.153587E+04
  10 F= -.15358749E+04 E0= -.15358749E+04  d E =-.153587E+04
  11 F= -.15358746E+04 E0= -.15358746E+04  d E =-.153587E+04
  12 F= -.15358753E+04 E0= -.15358753E+04  d E =-.153588E+04
  13 F= -.15358750E+04 E0= -.15358750E+04  d E =-.153588E+04
   1 F= -.15358753E+04 E0= -.15358753E+04  d E =-.749151E-21

       N       E                     dE             d eps       ncg     rms          rms(c)
DAV:   1    -0.153590535472E+04   -0.15359E+04   -0.80730E-01   728   0.152E+00    0.155E+00
DAV:   2    -0.153588469858E+04    0.20656E-01   -0.10114E-01   832   0.708E-01    0.528E-01
DAV:   3    -0.153587632169E+04    0.83769E-02   -0.32745E-02   856   0.355E-01    0.266E-01
DAV:   4    -0.153587565041E+04    0.67129E-03   -0.15307E-02   784   0.201E-01    0.182E-01
DAV:   5    -0.153587535314E+04    0.29726E-03   -0.27539E-03   808   0.964E-02    0.951E-02
DAV:   6    -0.153587531592E+04    0.37226E-04   -0.35939E-04   432   0.540E-02
   1 F= -.15358753E+04 E0= -.15358753E+04  d E =-.749151E-21

  free  energy   TOTEN  =     -1535.87531592 eV
  energy  without entropy=    -1535.87531592  energy(sigma->0) =    -1535.87531592
```

At this charge every ion could keep its nominal one. It started from the perfect crystal's positions, slightly shaken. In 15 steps F fell by 0.25 eV, E0 ended at −1535.8753 eV, and the largest force ended at 0.029 eV/Å. Its electrons are even in number, and this run had no unpaired spins. The relaxation and the second sampling of k took 46 min of wall time on 16 CPU cores.

Its atoms are Se 1 to 3, Br 4 to 69, Lu 70 to 72, Ta 73 to 80 and W 81. These are the relaxed atoms nearest to the defect, and any others that moved far.

| Atom | From the defect (Å) | Offset x, y, z (Å) | Moved (Å) |
|---|---|---|---|
| W81 (the defect's) | 0.00 | 0.00 0.00 0.00 | 0.01 |
| Br47 | 2.37 | −1.05 1.85 1.04 | 0.06 |
| Br19 | 2.37 | 1.06 −0.93 1.91 | 0.07 |
| Br57 | 2.41 | 1.95 1.26 −0.65 | 0.06 |
| Br61 | 2.42 | −1.94 −1.43 0.21 | 0.06 |
| Br53 | 2.64 | −1.05 0.78 −2.29 | 0.08 |
| Br21 | 2.66 | 1.04 −1.98 −1.43 | 0.08 |
| Lu72 | 4.11 | 0.01 −1.24 −3.91 | 0.10 |
| Br60 | 4.53 | 2.16 2.58 3.03 | 0.02 |
| Br56 | 4.55 | −2.24 −0.32 3.95 | 0.02 |
| Br35 | 4.78 | −4.57 1.24 −0.66 | 0.05 |
| Br17 | 4.79 | 4.57 −1.42 0.23 | 0.06 |
| Br59 | 4.95 | −2.18 −2.73 −3.52 | 0.07 |
| Br5 | 4.97 | 2.18 0.25 −4.46 | 0.07 |

VASP's levels round the last filled one were these, in eV.

```
 k-point     1 :       0.1880   -0.1880    0.5000
  band No.  band energies     occupation
    319      -0.4733      2.00000
    320      -0.4599      2.00000
    321      -0.4326      2.00000
    322      -0.4264      2.00000
    323      -0.3637      2.00000
    324      -0.3451      2.00000
    325       0.4908      0.00000
    326       0.6485      0.00000
    327       0.6745      0.00000
    328       1.6980      0.00000
    329       1.7729      0.00000
    330       1.9478      0.00000
```

The mean potential at the atoms differs from the perfect cell's so that +0.020 eV is added to each, and the perfect cell's highest filled level, −0.452 eV, is taken away. The shares are from VASP's projections on the atoms.

| Band | Level (eV) | Filling | Atoms spanned | Largest shares |
|---|---|---|---|---|
| 323 | 0.11 | 1.00 | 23 | Br36 8%, Br58 6%, Br14 6% |
| 324 | 0.13 | 1.00 | 23.5 | Br14 8%, Br8 7%, Br58 7% |
| 325 | 0.96 | 0.00 | 2 | W81 69%, Br47 11%, Br19 11% |
| 326 | 1.12 | 0.00 | 2 | W81 69%, Br57 9%, Br61 8% |
| 327 | 1.15 | 0.00 | 2 | W81 69%, Br57 9%, Br61 9% |

VASP's potentials at the atoms were these, in eV.

```
       1 -64.9247       2 -64.8907       3 -64.9287       4 -69.4525       5 -68.9652
       6 -68.9734       7 -69.4499       8 -69.0271       9 -69.3247      10 -69.6793
      11 -69.6469      12 -69.5192      13 -69.1440      14 -68.9872      15 -68.8958
      16 -69.4772      17 -69.1065      18 -69.7335      19 -70.5927      20 -69.4831
      21 -69.7598      22 -68.9608      23 -69.4675      24 -69.7310      25 -69.5980
      26 -69.4876      27 -68.9226      28 -68.9984      29 -69.4452      30 -69.0258
      31 -69.3377      32 -69.6952      33 -69.6364      34 -69.4915      35 -69.1409
      36 -69.0057      37 -68.8988      38 -69.5122      39 -69.1375      40 -69.6547
      41 -69.5510      42 -69.4909      43 -69.3577      44 -68.9508      45 -69.4369
      46 -69.6136      47 -70.6319      48 -69.4660      49 -68.9520      50 -69.0110
      51 -69.4315      52 -69.0528      53 -69.7822      54 -69.7596      55 -69.7133
      56 -69.5084      57 -70.1547      58 -68.9995      59 -68.9331      60 -69.4883
      61 -70.1100      62 -69.6787      63 -69.5524      64 -69.4861      65 -69.3515
      66 -68.9421      67 -69.4204      68 -69.6445      69 -69.5877      70 -42.4342
      71 -42.4404      72 -42.5603      73 -49.5175      74 -49.4628      75 -49.6399
      76 -49.5425      77 -49.4779      78 -49.6492      79 -49.5342      80 -49.4702
      81 -53.5568
```

The point-charge model gives +0.191 eV for the images. Beyond 5.87 Å the 59 far atoms' potentials differ from the model's by +0.014 V, with a scatter of 0.060 V. So E_corr = 0.191 − (+1)(0.014) = +0.177 eV.

E_defect − E_perfect = −1535.8753 − (−1535.4937) = −0.382 eV.

With the second sampling of k the same atoms gave this.

```
   1 F= -.15358697E+04 E0= -.15358697E+04  d E =-.136570E-19
```

There the difference is −1535.8698 − (−1535.4859) = −0.384 eV. The error bar is √(0.002² + 0.060² + 0.001²), which is rounded to 0.06 eV.

Against the pure elements, with E_F = 0, E_f = −0.382 + (0.177) + (−48.413) − (−51.380) + (+1)(−0.803) = 1.96 ± 0.06 eV. It becomes 1.96 + (−6.30) − (−3.75) = −0.59 eV when Br-rich and 1.96 + (−5.28) − (−2.52) = −0.80 eV when Br-poor.

##### Charge 0

VASP printed this energy after each step of the relaxation, in eV, and then these last iterations.

```
   1 F= -.15348104E+04 E0= -.15348104E+04  d E =-.472396E-64  mag=     1.0000
   1 F= -.15346730E+04 E0= -.15346730E+04  d E =-.153467E+04  mag=     0.9961
   2 F= -.15352613E+04 E0= -.15352613E+04  d E =-.153526E+04  mag=     1.0069
   3 F= -.15352716E+04 E0= -.15352716E+04  d E =-.153527E+04  mag=     0.9988
   4 F= -.15353224E+04 E0= -.15353224E+04  d E =-.153532E+04  mag=     1.0032
   5 F= -.15353203E+04 E0= -.15353203E+04  d E =-.153532E+04  mag=     1.0006
   6 F= -.15353255E+04 E0= -.15353255E+04  d E =-.153533E+04  mag=     1.0001
   7 F= -.15353225E+04 E0= -.15353225E+04  d E =-.153532E+04  mag=     0.9998
   8 F= -.15353259E+04 E0= -.15353259E+04  d E =-.153533E+04  mag=     0.9997
   1 F= -.15353260E+04 E0= -.15353260E+04  d E =-.307234E-24  mag=     1.0000
   1 F= -.15353263E+04 E0= -.15353263E+04  d E =-.271029E-22  mag=     1.0000

       N       E                     dE             d eps       ncg     rms          rms(c)
...
DAV:   4    -0.153532812899E+04    0.31004E-02   -0.25590E-02  1568   0.394E-01    0.153E-01
DAV:   5    -0.153532810414E+04    0.24855E-04   -0.91684E-03  1800   0.177E-01    0.192E-01
DAV:   6    -0.153532751586E+04    0.58827E-03   -0.93302E-04  1272   0.822E-02    0.847E-02
DAV:   7    -0.153532654198E+04    0.97389E-03   -0.19710E-03  1664   0.199E-01    0.717E-02
DAV:   8    -0.153532628004E+04    0.26194E-03   -0.17382E-03  1608   0.122E-01    0.107E-01
DAV:   9    -0.153532629589E+04   -0.15847E-04   -0.13822E-03  1336   0.688E-02
   1 F= -.15353263E+04 E0= -.15353263E+04  d E =-.271029E-22  mag=     1.0000

  free  energy   TOTEN  =     -1535.32629589 eV
  energy  without entropy=    -1535.32629589  energy(sigma->0) =    -1535.32629589
```

It has 1 electron more than the nominal charges would give. It started from PET-OMat's structure, with the bonds round one or two ions bent to hold the extra charge, slightly shaken. In 11 steps F fell by 0.52 eV, E0 ended at −1535.3263 eV, and the largest force ended at 0.015 eV/Å. The cell's moment is 1.00 μB. The relaxation and the second sampling of k took 47 min of wall time on 16 CPU cores.

Its atoms are Se 1 to 3, Br 4 to 69, Lu 70 to 72, Ta 73 to 80 and W 81. These are the relaxed atoms nearest to the defect, and any others that moved far or hold much spin, with the moments that VASP found in their spheres.

| Atom | From the defect (Å) | Offset x, y, z (Å) | Moved (Å) | Moment (μB) |
|---|---|---|---|---|
| W81 (the defect's) | 0.00 | 0.00 0.00 0.00 | 0.09 | 0.86 |
| Br57 | 2.42 | 1.95 1.24 −0.70 | 0.10 | −0.03 |
| Br47 | 2.42 | −1.01 1.87 1.14 | 0.08 | 0.05 |
| Br19 | 2.42 | 1.04 −0.90 1.99 | 0.07 | 0.05 |
| Br61 | 2.43 | −1.95 −1.43 0.17 | 0.12 | −0.03 |
| Br53 | 2.69 | −1.11 0.88 −2.29 | 0.04 | 0.01 |
| Br21 | 2.70 | 1.07 −2.04 −1.41 | 0.04 | 0.01 |
| Lu72 | 3.92 | 0.00 −1.14 −3.75 | 0.02 | 0.00 |
| Br60 | 4.61 | 2.16 2.62 3.11 | 0.01 | 0.00 |
| Br56 | 4.63 | −2.24 −0.28 4.04 | 0.01 | 0.00 |
| Br17 | 4.80 | 4.58 −1.41 0.29 | 0.02 | 0.00 |
| Br35 | 4.81 | −4.60 1.28 −0.61 | 0.02 | 0.00 |
| Br59 | 4.93 | −2.17 −2.71 −3.50 | 0.01 | 0.00 |
| Br5 | 4.96 | 2.18 0.29 −4.44 | 0.01 | 0.00 |

VASP's levels round the last filled one were these, in eV.

```
 spin component 1
 k-point     1 :       0.1880   -0.1880    0.5000
  band No.  band energies     occupation
    320      -0.5423      1.00000
    321      -0.5181      1.00000
    322      -0.5030      1.00000
    323      -0.4704      1.00000
    324      -0.4469      1.00000
    325       0.7130      1.00000
    326       1.3151      0.00000
    327       1.3921      0.00000
    328       1.7049      0.00000
    329       1.7776      0.00000
    330       1.9389      0.00000
    331       1.9681      0.00000
 spin component 2
 k-point     1 :       0.1880   -0.1880    0.5000
  band No.  band energies     occupation
    319      -0.5423      1.00000
    320      -0.5324      1.00000
    321      -0.5160      1.00000
    322      -0.5005      1.00000
    323      -0.4692      1.00000
    324      -0.4459      1.00000
    325       1.6733      0.00000
    326       1.7053      0.00000
    327       1.7370      0.00000
    328       1.7793      0.00000
    329       1.9394      0.00000
    330       1.9691      0.00000
```

The mean potential at the atoms differs from the perfect cell's so that +0.006 eV is added to each, and the perfect cell's highest filled level, −0.452 eV, is taken away. The shares are from VASP's projections on the atoms.

| Spin | Band | Level (eV) | Filling | Atoms spanned | Largest shares |
|---|---|---|---|---|---|
| up | 325 | 1.17 | 1.00 | 2.1 | W81 66%, Br47 13%, Br19 12% |
| up | 326 | 1.77 | 0.00 | 1.9 | W81 71%, Br57 8%, Br61 8% |
| up | 327 | 1.85 | 0.00 | 2 | W81 70%, Br57 8%, Br61 8% |
| down | 324 | 0.01 | 1.00 | 25 | Br52 8%, Br58 7%, Br36 6% |
| down | 325 | 2.13 | 0.00 | 2 | W81 70%, Br57 6%, Br61 6% |

E_defect − E_perfect = −1535.3263 − (−1535.4937) = 0.167 eV.

With the second sampling of k the same atoms gave this.

```
   1 F= -.15353207E+04 E0= -.15353207E+04  d E =-.194246E-41  mag=     0.9999
```

There the difference is −1535.3207 − (−1535.4859) = 0.165 eV. The error bar is √(0.002² + 0.001²), which is rounded to 0.01 eV.

Against the pure elements, with E_F = 0, E_f = 0.167 + (−48.413) − (−51.380) = 3.13 ± 0.01 eV. It becomes 3.13 + (−6.30) − (−3.75) = 0.58 eV when Br-rich and 3.13 + (−5.28) − (−2.52) = 0.38 eV when Br-poor.

##### Charge −1, with two parallel spins

VASP printed this energy after each step of the relaxation, in eV, and then these last iterations.

```
   1 F= -.15337663E+04 E0= -.15337622E+04  d E =-.815580E-02  mag=     2.0000
   1 F= -.15338132E+04 E0= -.15338100E+04  d E =-.153381E+04  mag=     2.0000
   2 F= -.15338491E+04 E0= -.15338456E+04  d E =-.153385E+04  mag=     2.0000
   3 F= -.15338572E+04 E0= -.15338533E+04  d E =-.153386E+04  mag=     2.0000
   4 F= -.15338677E+04 E0= -.15338633E+04  d E =-.153387E+04  mag=     2.0000
   5 F= -.15338907E+04 E0= -.15338858E+04  d E =-.153389E+04  mag=     2.0000
   6 F= -.15339393E+04 E0= -.15339346E+04  d E =-.153394E+04  mag=     2.0000
   7 F= -.15340048E+04 E0= -.15340048E+04  d E =-.153400E+04  mag=     2.0000
   8 F= -.15338644E+04 E0= -.15338644E+04  d E =-.153386E+04  mag=     2.0000
   9 F= -.15340126E+04 E0= -.15340123E+04  d E =-.153401E+04  mag=     2.0000
  10 F= -.15340174E+04 E0= -.15340174E+04  d E =-.153402E+04  mag=     2.0000
  11 F= -.15340503E+04 E0= -.15340503E+04  d E =-.153405E+04  mag=     2.0000
  12 F= -.15340508E+04 E0= -.15340508E+04  d E =-.153405E+04  mag=     2.0000
  13 F= -.15340541E+04 E0= -.15340541E+04  d E =-.153405E+04  mag=     2.0000
  14 F= -.15340539E+04 E0= -.15340539E+04  d E =-.153405E+04  mag=     2.0000
  15 F= -.15340552E+04 E0= -.15340552E+04  d E =-.153406E+04  mag=     2.0000
  16 F= -.15340551E+04 E0= -.15340551E+04  d E =-.153406E+04  mag=     2.0000
  17 F= -.15340557E+04 E0= -.15340557E+04  d E =-.153406E+04  mag=     2.0000
  18 F= -.15340556E+04 E0= -.15340556E+04  d E =-.153406E+04  mag=     2.0000
   1 F= -.15340561E+04 E0= -.15340561E+04  d E =-.139103E-25  mag=     2.0000

       N       E                     dE             d eps       ncg     rms          rms(c)
...
DAV:   3    -0.153405709292E+04    0.13853E-01   -0.53209E-02  2144   0.776E-01    0.216E-01
DAV:   4    -0.153405671628E+04    0.37664E-03   -0.19935E-02  1836   0.274E-01    0.176E-01
DAV:   5    -0.153405670094E+04    0.15343E-04   -0.28433E-03  1736   0.991E-02    0.144E-01
DAV:   6    -0.153405648389E+04    0.21705E-03   -0.27895E-04   784   0.634E-02    0.728E-02
DAV:   7    -0.153405618735E+04    0.29654E-03   -0.64211E-04  1104   0.111E-01    0.378E-02
DAV:   8    -0.153405612216E+04    0.65188E-04   -0.61849E-04  1120   0.745E-02
   1 F= -.15340561E+04 E0= -.15340561E+04  d E =-.139103E-25  mag=     2.0000

  free  energy   TOTEN  =     -1534.05612216 eV
  energy  without entropy=    -1534.05612216  energy(sigma->0) =    -1534.05612216
```

It has 2 electrons more than the nominal charges would give. It started from the neutral state's atoms. In 20 steps F fell by 0.29 eV, E0 ended at −1534.0561 eV, and the largest force ended at 0.025 eV/Å. The cell's moment was held at 2.00 μB. The relaxation and the second sampling of k took 146 min of wall time on 16 CPU cores.

Its atoms are Se 1 to 3, Br 4 to 69, Lu 70 to 72, Ta 73 to 80 and W 81. These are the relaxed atoms nearest to the defect, and any others that moved far or hold much spin, with the moments that VASP found in their spheres.

| Atom | From the defect (Å) | Offset x, y, z (Å) | Moved (Å) | Moment (μB) |
|---|---|---|---|---|
| W81 (the defect's) | 0.00 | 0.00 0.00 0.00 | 0.08 | 0.87 |
| Br57 | 2.42 | 1.96 1.24 −0.67 | 0.06 | −0.03 |
| Br47 | 2.42 | −1.02 1.87 1.15 | 0.08 | 0.05 |
| Br19 | 2.43 | 1.03 −0.90 2.01 | 0.07 | 0.04 |
| Br61 | 2.43 | −1.96 −1.43 0.20 | 0.08 | −0.03 |
| Br53 | 2.65 | −1.10 0.87 −2.26 | 0.05 | 0.01 |
| Br21 | 2.68 | 1.06 −2.03 −1.39 | 0.04 | 0.01 |
| Lu72 | 3.93 | 0.00 −1.15 −3.76 | 0.02 | 0.00 |
| Br60 | 4.60 | 2.16 2.62 3.10 | 0.01 | 0.00 |
| Br56 | 4.63 | −2.25 −0.29 4.03 | 0.01 | 0.00 |
| Br17 | 4.79 | 4.56 −1.41 0.31 | 0.05 | 0.00 |
| Br35 | 4.81 | −4.60 1.28 −0.62 | 0.02 | 0.00 |
| Br59 | 4.93 | −2.14 −2.75 −3.48 | 0.06 | 0.00 |
| Br5 | 4.94 | 2.16 0.32 −4.43 | 0.06 | 0.00 |
| Br33 | 6.34 | −2.43 2.98 −5.04 | 0.38 | 0.14 |
| Se2 | 7.62 | −0.09 4.53 −6.13 | 0.18 | 0.39 |
| Br46 | 9.18 | 2.31 6.37 −6.18 | 0.37 | 0.13 |

VASP's levels round the last filled one were these, in eV.

```
 spin component 1
 k-point     1 :       0.1880   -0.1880    0.5000
  band No.  band energies     occupation
    321      -0.4393      1.00000
    322      -0.4032      1.00000
    323      -0.3969      1.00000
    324      -0.3326      1.00000
    325       0.6734      1.00000
    326       0.9823      1.00000
    327       1.2823      0.00000
    328       1.3391      0.00000
    329       1.8316      0.00000
    330       1.8397      0.00000
    331       1.8553      0.00000
    332       1.8683      0.00000
 spin component 2
 k-point     1 :       0.1880   -0.1880    0.5000
  band No.  band energies     occupation
    319      -0.4667      1.00000
    320      -0.4388      1.00000
    321      -0.4229      1.00000
    322      -0.3684      1.00000
    323      -0.3381      1.00000
    324      -0.2864      1.00000
    325       1.6426      0.00000
    326       1.6840      0.00000
    327       1.7939      0.00000
    328       1.8357      0.00000
    329       1.8475      0.00000
    330       1.8594      0.00000
```

The mean potential at the atoms differs from the perfect cell's so that −0.026 eV is added to each, and the perfect cell's highest filled level, −0.452 eV, is taken away. The shares are from VASP's projections on the atoms.

| Spin | Band | Level (eV) | Filling | Atoms spanned | Largest shares |
|---|---|---|---|---|---|
| up | 325 | 1.10 | 1.00 | 2.2 | W81 66%, Br47 12%, Br19 12% |
| up | 326 | 1.41 | 1.00 | 4.2 | Se2 39%, Br33 20%, Br46 19% |
| up | 327 | 1.71 | 0.00 | 1.9 | W81 71%, Br57 8%, Br61 7% |
| up | 328 | 1.76 | 0.00 | 2 | W81 70%, Br57 8%, Br61 8% |
| down | 324 | 0.14 | 1.00 | 9.2 | Br33 22%, Br46 15%, Br49 13% |
| down | 325 | 2.07 | 0.00 | 2 | W81 70%, Br57 6%, Br61 6% |

An extra carrier sits on Se2, 7.6 Å away, so this state is a polaron at a distance from the defect, and a nearer ion might bind it more strongly.

VASP's potentials at the atoms were these, in eV.

```
       1 -64.8128       2 -63.4784       3 -64.8247       4 -69.7756       5 -68.9200
       6 -69.2777       7 -69.6929       8 -69.2861       9 -69.2175      10 -69.4673
      11 -69.5392      12 -69.7699      13 -69.0751      14 -69.2840      15 -68.8329
      16 -69.7867      17 -69.0407      18 -69.5971      19 -69.2969      20 -69.7649
      21 -69.2937      22 -69.2530      23 -69.7114      24 -69.5827      25 -69.4566
      26 -69.7682      27 -68.5784      28 -69.2724      29 -69.7113      30 -69.2981
      31 -69.2570      32 -69.4479      33 -68.4522      34 -69.7687      35 -69.0645
      36 -69.2885      37 -68.5493      38 -69.7779      39 -69.0366      40 -69.4334
      41 -69.4362      42 -69.7588      43 -69.2508      44 -69.2523      45 -69.7103
      46 -68.4478      47 -69.3236      48 -69.7643      49 -68.8109      50 -69.2522
      51 -69.7103      52 -69.2771      53 -69.2898      54 -69.5874      55 -69.5899
      56 -69.7728      57 -69.5657      58 -69.2771      59 -68.9286      60 -69.7650
      61 -69.5006      62 -69.4753      63 -69.4781      64 -69.7693      65 -69.1940
      66 -69.2600      67 -69.7088      68 -69.5613      69 -69.4918      70 -42.1211
      71 -42.1019      72 -42.3943      73 -49.7673      74 -49.7266      75 -49.6031
      76 -49.7474      77 -49.7346      78 -49.5975      79 -49.7419      80 -49.7234
      81 -52.1443
```

Se2, 7.6 Å away, lies 1.6 V from the far atoms' median, and its moment has gone from 0.00 to 0.39 μB, so it holds a carrier. So the alignment leaves out Se2, Br27, Br32 and Br40.

The point-charge model gives +0.191 eV for the images. Beyond 5.87 Å the 55 remaining far atoms' potentials differ from the model's by −0.076 V, with a scatter of 0.275 V. So E_corr = 0.191 − (−1)(−0.076) = +0.115 eV.

E_defect − E_perfect = −1534.0561 − (−1535.4937) = 1.438 eV.

With the second sampling of k the same atoms gave this.

```
   1 F= -.15340576E+04 E0= -.15340576E+04  d E =-.387088E-16  mag=     2.0001
```

There the difference is −1534.0576 − (−1535.4859) = 1.428 eV. The error bar is √(0.009² + 0.275² + 0.001²), which is rounded to 0.28 eV.

Against the pure elements, with E_F = 0, E_f = 1.438 + (0.115) + (−48.413) − (−51.380) + (−1)(−0.803) = 5.32 ± 0.28 eV. It becomes 5.32 + (−6.30) − (−3.75) = 2.77 eV when Br-rich and 5.32 + (−5.28) − (−2.52) = 2.57 eV when Br-poor.

##### Charge −1, another start

VASP printed this energy after each step of the relaxation, in eV, and then these last iterations.

```
   1 F= -.15332800E+04 E0= -.15332729E+04  d E =-.142254E-01
   1 F= -.15333500E+04 E0= -.15333421E+04  d E =-.153335E+04
   2 F= -.15333846E+04 E0= -.15333765E+04  d E =-.153338E+04
   3 F= -.15334017E+04 E0= -.15333936E+04  d E =-.153340E+04
   4 F= -.15334363E+04 E0= -.15334282E+04  d E =-.153344E+04
   5 F= -.15335554E+04 E0= -.15335554E+04  d E =-.153356E+04
   1 F= -.15326490E+04 E0= -.15326397E+04  d E =-.185742E-01
   1 F= -.15333672E+04 E0= -.15333579E+04  d E =-.186023E-01
   1 F= -.15333926E+04 E0= -.15333835E+04  d E =-.182241E-01
   1 F= -.15334638E+04 E0= -.15334549E+04  d E =-.177028E-01
   1 F= -.15334802E+04 E0= -.15334717E+04  d E =-.169117E-01
   1 F= -.15334879E+04 E0= -.15334801E+04  d E =-.155943E-01
   1 F= -.15334922E+04 E0= -.15334841E+04  d E =-.162505E-01
   1 F= -.15333344E+04 E0= -.15333251E+04  d E =-.185379E-01
   1 F= -.15333344E+04 E0= -.15333251E+04  d E =-.185052E-01
   1 F= -.15334633E+04 E0= -.15334545E+04  d E =-.153346E+04
   2 F= -.15334899E+04 E0= -.15334817E+04  d E =-.153349E+04
   3 F= -.15334998E+04 E0= -.15334916E+04  d E =-.153350E+04
   4 F= -.15335031E+04 E0= -.15334949E+04  d E =-.153350E+04
   5 F= -.15335026E+04 E0= -.15334945E+04  d E =-.153350E+04
   6 F= -.15335035E+04 E0= -.15334955E+04  d E =-.153350E+04
   7 F= -.15335018E+04 E0= -.15334938E+04  d E =-.153350E+04
   8 F= -.15335039E+04 E0= -.15334957E+04  d E =-.153350E+04
   9 F= -.15334925E+04 E0= -.15334843E+04  d E =-.153349E+04
  10 F= -.15335037E+04 E0= -.15334956E+04  d E =-.153350E+04
  11 F= -.15334697E+04 E0= -.15334621E+04  d E =-.153347E+04
  12 F= -.15335050E+04 E0= -.15334970E+04  d E =-.153351E+04
   1 F= -.15335050E+04 E0= -.15334970E+04  d E =-.159790E-01

       N       E                     dE             d eps       ncg     rms          rms(c)
...
DAV:  51    -0.153350539619E+04   -0.45130E-02   -0.45787E-03   720   0.798E-02    0.414E-01
DAV:  52    -0.153350422738E+04    0.11688E-02   -0.96546E-04   570   0.370E-02    0.217E-01
DAV:  53    -0.153350494512E+04   -0.71775E-03   -0.15514E-04   435   0.174E-02    0.292E-01
DAV:  54    -0.153350464712E+04    0.29801E-03   -0.40804E-04   420   0.104E-02    0.126E-01
DAV:  55    -0.153350505590E+04   -0.40879E-03   -0.88205E-05   435   0.162E-02    0.163E-01
DAV:  56    -0.153350497135E+04    0.84551E-04   -0.29202E-04   420   0.101E-02
   1 F= -.15335050E+04 E0= -.15334970E+04  d E =-.159790E-01

  free  energy   TOTEN  =     -1533.50497135 eV
  energy  without entropy=    -1533.48899232  energy(sigma->0) =    -1533.49698184
```

It has 2 electrons more than the nominal charges would give. It started from the neutral state's atoms. In 28 steps F fell by 0.23 eV, E0 ended at −1533.4970 eV, and the largest force ended at 0.029 eV/Å. Its electrons are even in number, and this run had no unpaired spins. The last 14 of those steps, a run of their own, took 42 min of wall time on 60 CPU cores.

Its atoms are Se 1 to 3, Br 4 to 69, Lu 70 to 72, Ta 73 to 80 and W 81. These are the relaxed atoms nearest to the defect, and any others that moved far.

| Atom | From the defect (Å) | Offset x, y, z (Å) | Moved (Å) |
|---|---|---|---|
| W81 (the defect's) | 0.00 | 0.00 0.00 0.00 | 0.07 |
| Br57 | 2.42 | 1.96 1.24 −0.68 | 0.06 |
| Br47 | 2.42 | −1.01 1.87 1.15 | 0.08 |
| Br19 | 2.43 | 1.04 −0.91 2.00 | 0.07 |
| Br61 | 2.43 | −1.96 −1.43 0.20 | 0.08 |
| Br53 | 2.65 | −1.11 0.87 −2.25 | 0.06 |
| Br21 | 2.68 | 1.07 −2.04 −1.37 | 0.06 |
| Lu72 | 3.89 | 0.00 −1.15 −3.71 | 0.07 |
| Br60 | 4.58 | 2.16 2.60 3.09 | 0.01 |
| Br56 | 4.61 | −2.24 −0.30 4.02 | 0.01 |
| Br17 | 4.79 | 4.57 −1.41 0.31 | 0.06 |
| Br35 | 4.81 | −4.60 1.27 −0.63 | 0.01 |
| Br59 | 4.93 | −2.14 −2.75 −3.48 | 0.06 |
| Br5 | 4.94 | 2.16 0.31 −4.43 | 0.06 |
| Br33 | 6.30 | −2.41 2.98 −5.00 | 0.39 |
| Br46 | 9.18 | 2.29 6.35 −6.22 | 0.34 |

VASP's levels round the last filled one were these, in eV.

```
 k-point     1 :       0.1880   -0.1880    0.5000
  band No.  band energies     occupation
    320      -0.4601      2.00000
    321      -0.4433      2.00000
    322      -0.4038      2.00000
    323      -0.3859      2.00000
    324      -0.3318      2.00000
    325       1.3505      1.59400
    326       1.3740      0.40600
    327       1.5023      0.00000
    328       1.5563      0.00000
    329       1.8365      0.00000
    330       1.8459      0.00000
    331       1.8648      0.00000
```

The mean potential at the atoms differs from the perfect cell's so that −0.025 eV is added to each, and the perfect cell's highest filled level, −0.452 eV, is taken away. The shares are from VASP's projections on the atoms.

| Band | Level (eV) | Filling | Atoms spanned | Largest shares |
|---|---|---|---|---|
| 325 | 1.78 | 0.80 | 4.4 | W81 42%, Se2 18%, Br33 8% |
| 326 | 1.80 | 0.20 | 4.8 | W81 38%, Se2 21%, Br33 9% |
| 327 | 1.93 | 0.00 | 1.9 | W81 72%, Br57 7%, Br61 6% |
| 328 | 1.98 | 0.00 | 2 | W81 69%, Br57 7%, Br61 7% |

Some of these orbitals are only partly filled, so a further distortion or another spin state could lower the energy.

VASP's potentials at the atoms were these, in eV.

```
       1 -64.8033       2 -63.4685       3 -64.8029       4 -69.7668       5 -68.9229
       6 -69.2756       7 -69.6872       8 -69.2784       9 -69.2299      10 -69.4805
      11 -69.5352      12 -69.7605      13 -69.0773      14 -69.2814      15 -68.8437
      16 -69.7820      17 -69.0464      18 -69.6036      19 -69.3415      20 -69.7630
      21 -69.2930      22 -69.2520      23 -69.7101      24 -69.5565      25 -69.4542
      26 -69.7649      27 -68.5825      28 -69.2669      29 -69.7099      30 -69.2924
      31 -69.2519      32 -69.4790      33 -68.5627      34 -69.7685      35 -69.0618
      36 -69.2853      37 -68.5480      38 -69.7700      39 -69.0324      40 -69.4655
      41 -69.4518      42 -69.7561      43 -69.2647      44 -69.2466      45 -69.7086
      46 -68.5407      47 -69.3887      48 -69.7583      49 -68.8265      50 -69.2440
      51 -69.7057      52 -69.2669      53 -69.3063      54 -69.5941      55 -69.5446
      56 -69.7663      57 -69.5365      58 -69.2796      59 -68.9136      60 -69.7601
      61 -69.4744      62 -69.4696      63 -69.4757      64 -69.7659      65 -69.1934
      66 -69.2539      67 -69.7097      68 -69.5547      69 -69.4966      70 -42.1369
      71 -42.1147      72 -42.3812      73 -49.7650      74 -49.7191      75 -49.6004
      76 -49.7322      77 -49.7338      78 -49.5929      79 -49.7259      80 -49.7204
      81 -52.0665
```

Se2, 7.6 Å away, lies 1.6 V from the far atoms' median. So the alignment leaves out Se2, Br27, Br32 and Br40.

The point-charge model gives +0.191 eV for the images. Beyond 5.87 Å the 55 remaining far atoms' potentials differ from the model's by −0.075 V, with a scatter of 0.257 V. So E_corr = 0.191 − (−1)(−0.075) = +0.116 eV.

E_defect − E_perfect = −1533.4970 − (−1535.4937) = 1.997 eV.

The error bar lacks the part for the sampling of k, which wasn't measured. The error bar is √(0.000² + 0.257² + 0.001²), which is rounded to 0.26 eV.

Against the pure elements, with E_F = 0, E_f = 1.997 + (0.116) + (−48.413) − (−51.380) + (−1)(−0.803) = 5.88 ± 0.26 eV. It becomes 5.88 + (−6.30) − (−3.75) = 3.33 eV when Br-rich and 5.88 + (−5.28) − (−2.52) = 3.13 eV when Br-poor. The first start shown for this charge has a formation energy lower by 0.560 eV, and that one counts.

##### Its transition levels

Its lowest states cross where E_F = (3.13 − (1.96))/1 = 1.18 eV, from +1 to 0 and E_F = (5.32 − (3.13))/1 = 2.19 eV, from 0 to −1.

#### The Cd-on-Lu substitute, on site Lu1

##### Charge +1, with two parallel spins

VASP printed this energy after each step of the relaxation, in eV, and then these last iterations.

```
   1 F= -.15114900E+04 E0= -.15114824E+04  d E =-.152361E-01  mag=     1.9998
   1 F= -.15114982E+04 E0= -.15114914E+04  d E =-.151150E+04  mag=     2.0000
   2 F= -.15115040E+04 E0= -.15114974E+04  d E =-.151150E+04  mag=     2.0000
   3 F= -.15115058E+04 E0= -.15114994E+04  d E =-.151151E+04  mag=     2.0000
   4 F= -.15115079E+04 E0= -.15115016E+04  d E =-.151151E+04  mag=     2.0000
   5 F= -.15115102E+04 E0= -.15115042E+04  d E =-.151151E+04  mag=     2.0000
   6 F= -.15115119E+04 E0= -.15115059E+04  d E =-.151151E+04  mag=     2.0000
   7 F= -.15115125E+04 E0= -.15115066E+04  d E =-.151151E+04  mag=     2.0000
   8 F= -.15115137E+04 E0= -.15115080E+04  d E =-.151151E+04  mag=     2.0000
   9 F= -.15115140E+04 E0= -.15115083E+04  d E =-.151151E+04  mag=     2.0000
  10 F= -.15115144E+04 E0= -.15115087E+04  d E =-.151151E+04  mag=     2.0000
  11 F= -.15115147E+04 E0= -.15115091E+04  d E =-.151151E+04  mag=     2.0000
  12 F= -.15115149E+04 E0= -.15115094E+04  d E =-.151151E+04  mag=     2.0000
   1 F= -.15115154E+04 E0= -.15115097E+04  d E =-.112569E-01  mag=     2.0000

       N       E                     dE             d eps       ncg     rms          rms(c)
...
DAV:   2    -0.151153914555E+04    0.21620E-01   -0.36809E-01  1448   0.926E-01    0.125E+00
DAV:   3    -0.151152310047E+04    0.16045E-01   -0.19771E-01  1576   0.608E-01    0.873E-01
DAV:   4    -0.151151450433E+04    0.85961E-02   -0.38203E-02  1496   0.394E-01    0.251E-01
DAV:   5    -0.151151579474E+04   -0.12904E-02   -0.18135E-02  1656   0.255E-01    0.226E-01
DAV:   6    -0.151151549829E+04    0.29645E-03   -0.61509E-03  1856   0.126E-01    0.137E-01
DAV:   7    -0.151151535897E+04    0.13932E-03   -0.14151E-03  1104   0.672E-02
   1 F= -.15115154E+04 E0= -.15115097E+04  d E =-.112569E-01  mag=     2.0000

  free  energy   TOTEN  =     -1511.51535897 eV
  energy  without entropy=    -1511.50410209  energy(sigma->0) =    -1511.50973053
```

It started from the neutral state's atoms. In 14 steps F fell by 0.03 eV, E0 ended at −1511.5097 eV, and the largest force ended at 0.031 eV/Å. The cell's moment was held at 2.00 μB. The relaxation and the second sampling of k took 41 min of wall time on 16 CPU cores.

Its atoms are Se 1 to 3, Br 4 to 69, Cd 70, Lu 71 to 72 and Ta 73 to 81. These are the relaxed atoms nearest to the defect, and any others that moved far or hold much spin, with the moments that VASP found in their spheres.

| Atom | From the defect (Å) | Offset x, y, z (Å) | Moved (Å) | Moment (μB) |
|---|---|---|---|---|
| Cd70 (the defect's) | 0.00 | 0.00 0.00 0.00 | 0.25 | 0.00 |
| Br59 | 2.65 | −2.09 −1.56 0.43 | 0.09 | 0.07 |
| Br5 | 2.65 | 2.29 1.28 −0.35 | 0.16 | 0.03 |
| Br68 | 2.76 | −1.15 0.77 −2.39 | 0.22 | 0.00 |
| Br53 | 2.81 | −0.93 2.00 1.75 | 0.11 | 0.00 |
| Br11 | 2.85 | 1.30 −2.19 −1.27 | 0.06 | 0.00 |
| Br21 | 2.97 | 0.97 −0.90 2.65 | 0.20 | 0.30 |
| Se3 | 3.85 | −3.18 −0.76 −2.05 | 0.07 | 0.00 |
| Se1 | 3.89 | 3.31 −0.79 −1.88 | 0.13 | 0.00 |
| Ta81 | 4.19 | 0.21 1.31 3.97 | 0.25 | −0.01 |
| Br61 | 4.40 | −1.67 −0.55 4.03 | 0.38 | 0.36 |
| Br10 | 4.52 | 2.33 0.15 −3.87 | 0.09 | 0.02 |
| Br49 | 4.56 | −4.32 1.37 −0.51 | 0.04 | 0.07 |
| Br62 | 4.63 | −2.19 −2.65 −3.10 | 0.03 | 0.01 |

VASP's levels round the last filled one were these, in eV.

```
 spin component 1
 k-point     1 :       0.1880   -0.1880    0.5000
  band No.  band energies     occupation
    316      -0.5660      1.00000
    317      -0.5600      1.00000
    318      -0.5403      1.00000
    319      -0.5284      1.00000
    320      -0.5238      1.00000
    321      -0.5082      1.00000
    322       1.8417      0.00000
    323       1.8819      0.00000
    324       1.9358      0.00000
    325       1.9511      0.00000
    326       1.9627      0.00000
    327       2.0000      0.00000
 spin component 2
 k-point     1 :       0.1880   -0.1880    0.5000
  band No.  band energies     occupation
    314      -0.5538      1.00000
    315      -0.5408      1.00000
    316      -0.5211      1.00000
    317      -0.5020      0.99930
    318      -0.4912      0.99242
    319      -0.4606      0.60416
    320      -0.4534      0.40412
    321      -0.0999      0.00000
    322       1.8454      0.00000
    323       1.8800      0.00000
    324       1.9369      0.00000
    325       1.9508      0.00000
```

The mean potential at the atoms differs from the perfect cell's so that +0.049 eV is added to each, and the perfect cell's highest filled level, −0.452 eV, is taken away. The shares are from VASP's projections on the atoms.

| Spin | Band | Level (eV) | Filling | Atoms spanned | Largest shares |
|---|---|---|---|---|---|
| up | 321 | −0.01 | 1.00 | 28.4 | Br8 7%, Br58 7%, Br14 6% |
| up | 322 | 2.34 | 0.00 | 5.3 | Se2 35%, Br46 18%, Br33 17% |
| down | 319 | 0.04 | 0.60 | 31.1 | Br58 8%, Br52 6%, Br36 5% |
| down | 320 | 0.05 | 0.40 | 19 | Br49 12%, Br18 12%, Br59 10% |
| down | 321 | 0.40 | 0.00 | 2.8 | Br61 45%, Br21 39% |

The orbital that holds the hole, or part of it, spans 31.1 atoms and lies near the valence band's edge, so the hole has gone to the band. From this start the defect doesn't localise that carrier, so this isn't counted as a charge state of its own. The carrier is taken as free, which leaves out any weaker binding.

##### Charge +1, another start, started with one Se oxidised by two

VASP printed this energy after each step of the relaxation, in eV, and then these last iterations.

```
   1 F= -.15089545E+04 E0= -.15089456E+04  d E =-.176434E-01
   1 F= -.15109651E+04 E0= -.15109524E+04  d E =-.151097E+04
   2 F= -.15107379E+04 E0= -.15107219E+04  d E =-.151074E+04
   3 F= -.15112344E+04 E0= -.15112200E+04  d E =-.151123E+04
   4 F= -.15110134E+04 E0= -.15109976E+04  d E =-.151101E+04
   5 F= -.15112909E+04 E0= -.15112753E+04  d E =-.151129E+04
   6 F= -.15110827E+04 E0= -.15110664E+04  d E =-.151108E+04
   7 F= -.15113185E+04 E0= -.15113024E+04  d E =-.151132E+04
   8 F= -.15112907E+04 E0= -.15112756E+04  d E =-.151129E+04
   9 F= -.15111106E+04 E0= -.15110983E+04  d E =-.151111E+04
  10 F= -.15113045E+04 E0= -.15112899E+04  d E =-.151130E+04
  11 F= -.15112892E+04 E0= -.15112751E+04  d E =-.151129E+04
  12 F= -.15113456E+04 E0= -.15113315E+04  d E =-.151135E+04
  13 F= -.15112889E+04 E0= -.15112741E+04  d E =-.151129E+04
  14 F= -.15113578E+04 E0= -.15113433E+04  d E =-.151136E+04
  15 F= -.15113132E+04 E0= -.15112985E+04  d E =-.151131E+04
  16 F= -.15113608E+04 E0= -.15113462E+04  d E =-.151136E+04
  17 F= -.15113721E+04 E0= -.15113579E+04  d E =-.151137E+04
  18 F= -.15113475E+04 E0= -.15113338E+04  d E =-.151135E+04
  19 F= -.15113809E+04 E0= -.15113670E+04  d E =-.151138E+04
  20 F= -.15113768E+04 E0= -.15113633E+04  d E =-.151138E+04
  21 F= -.15113764E+04 E0= -.15113631E+04  d E =-.151138E+04
  22 F= -.15111680E+04 E0= -.15111553E+04  d E =-.151117E+04
  23 F= -.15113740E+04 E0= -.15113604E+04  d E =-.151137E+04
  24 F= -.15113719E+04 E0= -.15113583E+04  d E =-.151137E+04
  25 F= -.15113745E+04 E0= -.15113612E+04  d E =-.151137E+04
  26 F= -.15113397E+04 E0= -.15113267E+04  d E =-.151134E+04
   1 F= -.15113478E+04 E0= -.15113358E+04  d E =-.238473E-01
   1 F= -.15113850E+04 E0= -.15113717E+04  d E =-.265954E-01

       N       E                     dE             d eps       ncg     rms          rms(c)
DAV:   1    -0.151138536988E+04   -0.15114E+04   -0.49009E-03   400   0.746E-02    0.237E-01
DAV:   2    -0.151138518066E+04    0.18922E-03   -0.65649E-04   356   0.531E-02    0.225E-01
DAV:   3    -0.151138504054E+04    0.14012E-03   -0.25805E-04   368   0.299E-02
   1 F= -.15113850E+04 E0= -.15113717E+04  d E =-.265954E-01

  free  energy   TOTEN  =     -1511.38504054 eV
  energy  without entropy=    -1511.35844518  energy(sigma->0) =    -1511.37174286
```

It started from the atoms of charge 0, with that cation's neighbours drawn in. In 29 steps F fell by 2.43 eV, E0 ended at −1511.3717 eV, and the largest force ended at 0.152 eV/Å. Its electrons are even in number, and this run had no unpaired spins. The relaxation and the second sampling of k took 251 min of wall time on 16 CPU cores.

Its atoms are Se 1 to 3, Br 4 to 69, Cd 70, Lu 71 to 72 and Ta 73 to 81. These are the relaxed atoms nearest to the defect, and any others that moved far.

| Atom | From the defect (Å) | Offset x, y, z (Å) | Moved (Å) |
|---|---|---|---|
| Cd70 (the defect's) | 0.00 | 0.00 0.00 0.00 | 0.03 |
| Br5 | 2.66 | 2.21 1.36 −0.57 | 0.12 |
| Br59 | 2.67 | −2.16 −1.54 0.31 | 0.08 |
| Br53 | 2.79 | −1.10 2.00 1.61 | 0.11 |
| Br21 | 2.80 | 1.07 −0.78 2.46 | 0.15 |
| Br68 | 2.85 | −1.20 0.79 −2.46 | 0.08 |
| Br11 | 2.86 | 1.21 −2.14 −1.46 | 0.06 |
| Se1 | 3.92 | 3.23 −0.76 −2.08 | 0.12 |
| Se3 | 3.92 | −3.21 −0.70 −2.14 | 0.11 |
| Ta81 | 4.04 | 0.00 1.20 3.86 | 0.05 |
| Br61 | 4.54 | −1.98 −0.34 4.07 | 0.04 |
| Br57 | 4.58 | 1.99 2.54 3.25 | 0.15 |
| Br10 | 4.64 | 2.24 0.20 −4.05 | 0.09 |
| Br49 | 4.64 | −4.39 1.38 −0.62 | 0.07 |

VASP's levels round the last filled one were these, in eV.

```
 k-point     1 :       0.1880   -0.1880    0.5000
  band No.  band energies     occupation
    315      -0.5715      1.99996
    316      -0.5638      1.99962
    317      -0.5556      1.99704
    318      -0.5411      1.94827
    319      -0.5328      1.82690
    320      -0.5220      1.45071
    321      -0.5096      0.77750
    322       1.7887      0.00000
    323       1.9100      0.00000
    324       1.9228      0.00000
    325       1.9283      0.00000
    326       1.9916      0.00000
```

The mean potential at the atoms differs from the perfect cell's so that +0.053 eV is added to each, and the perfect cell's highest filled level, −0.452 eV, is taken away. The shares are from VASP's projections on the atoms.

| Band | Level (eV) | Filling | Atoms spanned | Largest shares |
|---|---|---|---|---|
| 320 | −0.02 | 0.73 | 28.7 | Br61 9%, Br53 8%, Br49 6% |
| 321 | −0.01 | 0.39 | 26.2 | Br21 10%, Br61 8%, Br59 6% |

The orbital that holds the hole, or part of it, spans 28.7 atoms and lies near the valence band's edge, so the hole has gone to the band. From this start the defect doesn't localise that carrier, so this isn't counted as a charge state of its own. The carrier is taken as free, which leaves out any weaker binding.

##### Charge 0

VASP printed this energy after each step of the relaxation, in eV, and then these last iterations.

```
   1 F= -.15113264E+04 E0= -.15113197E+04  d E =-.132986E-01  mag=     0.9945
   1 F= -.15118652E+04 E0= -.15118578E+04  d E =-.151187E+04  mag=    -0.9858
   2 F= -.15118928E+04 E0= -.15118863E+04  d E =-.151189E+04  mag=    -0.9913
   3 F= -.15119221E+04 E0= -.15119155E+04  d E =-.151192E+04  mag=    -1.0033
   4 F= -.15119246E+04 E0= -.15119182E+04  d E =-.151192E+04  mag=    -1.0012
   5 F= -.15119281E+04 E0= -.15119218E+04  d E =-.151193E+04  mag=    -0.9959
   6 F= -.15119289E+04 E0= -.15119230E+04  d E =-.151193E+04  mag=    -0.9974
   7 F= -.15119300E+04 E0= -.15119241E+04  d E =-.151193E+04  mag=    -0.9986
   8 F= -.15119307E+04 E0= -.15119248E+04  d E =-.151193E+04  mag=    -1.0003
   9 F= -.15119321E+04 E0= -.15119264E+04  d E =-.151193E+04  mag=    -1.0013
  10 F= -.15119338E+04 E0= -.15119297E+04  d E =-.151193E+04  mag=    -1.0006
  11 F= -.15119377E+04 E0= -.15119338E+04  d E =-.151194E+04  mag=    -1.0010
  12 F= -.15119445E+04 E0= -.15119427E+04  d E =-.151194E+04  mag=    -0.9968
  13 F= -.15119095E+04 E0= -.15119095E+04  d E =-.151191E+04  mag=    -0.9995
  14 F= -.15119493E+04 E0= -.15119488E+04  d E =-.151195E+04  mag=    -0.9989
  15 F= -.15119533E+04 E0= -.15119532E+04  d E =-.151195E+04  mag=    -1.0018
  16 F= -.15119553E+04 E0= -.15119553E+04  d E =-.151196E+04  mag=    -1.0031
  17 F= -.15119566E+04 E0= -.15119566E+04  d E =-.151196E+04  mag=    -1.0000
  18 F= -.15119573E+04 E0= -.15119572E+04  d E =-.151196E+04  mag=    -1.0007
   1 F= -.15119580E+04 E0= -.15119580E+04  d E =-.609058E-05  mag=    -1.0000

       N       E                     dE             d eps       ncg     rms          rms(c)
...
DAV:   3    -0.151195857560E+04    0.70035E-01   -0.27486E-01  1488   0.949E-01    0.797E-01
DAV:   4    -0.151195872273E+04   -0.14713E-03   -0.91148E-02  1616   0.535E-01    0.546E-01
DAV:   5    -0.151195864313E+04    0.79597E-04   -0.15050E-02  1512   0.267E-01    0.318E-01
DAV:   6    -0.151195846849E+04    0.17464E-03   -0.39410E-03  1784   0.122E-01    0.207E-01
DAV:   7    -0.151195804009E+04    0.42840E-03   -0.14964E-03  1552   0.113E-01    0.519E-02
DAV:   8    -0.151195802697E+04    0.13120E-04   -0.46711E-04   968   0.763E-02
   1 F= -.15119580E+04 E0= -.15119580E+04  d E =-.609058E-05  mag=    -1.0000

  free  energy   TOTEN  =     -1511.95802697 eV
  energy  without entropy=    -1511.95802088  energy(sigma->0) =    -1511.95802393
```

It has 1 hole more than the nominal charges would give. It started from PET-OMat's structure, with the bonds round one or two ions bent to hold the extra charge, slightly shaken. In 20 steps F fell by 0.63 eV, E0 ended at −1511.9580 eV, and the largest force ended at 0.039 eV/Å. The cell's moment is −1.00 μB. The relaxation and the second sampling of k took 56 min of wall time on 16 CPU cores.

Its atoms are Se 1 to 3, Br 4 to 69, Cd 70, Lu 71 to 72 and Ta 73 to 81. These are the relaxed atoms nearest to the defect, and any others that moved far or hold much spin, with the moments that VASP found in their spheres.

| Atom | From the defect (Å) | Offset x, y, z (Å) | Moved (Å) | Moment (μB) |
|---|---|---|---|---|
| Cd70 (the defect's) | 0.00 | 0.00 0.00 0.00 | 0.21 | 0.00 |
| Br5 | 2.64 | 2.28 1.28 −0.39 | 0.15 | −0.05 |
| Br59 | 2.65 | −2.08 −1.58 0.42 | 0.06 | −0.04 |
| Br68 | 2.77 | −1.16 0.77 −2.39 | 0.18 | 0.00 |
| Br53 | 2.80 | −0.96 2.00 1.71 | 0.11 | 0.00 |
| Br11 | 2.88 | 1.30 −2.19 −1.34 | 0.08 | 0.00 |
| Br21 | 2.90 | 1.06 −0.86 2.56 | 0.11 | −0.22 |
| Se3 | 3.85 | −3.19 −0.75 −2.04 | 0.04 | 0.00 |
| Se1 | 3.93 | 3.31 −0.82 −1.96 | 0.10 | 0.00 |
| Ta81 | 4.12 | 0.17 1.24 3.93 | 0.19 | 0.02 |
| Br61 | 4.43 | −1.77 −0.51 4.03 | 0.28 | −0.28 |
| Br10 | 4.55 | 2.31 0.17 −3.91 | 0.08 | −0.01 |
| Br49 | 4.55 | −4.32 1.34 −0.48 | 0.04 | −0.01 |
| Br62 | 4.64 | −2.20 −2.64 −3.12 | 0.03 | 0.00 |

VASP's levels round the last filled one were these, in eV.

```
 spin component 1
 k-point     1 :       0.1880   -0.1880    0.5000
  band No.  band energies     occupation
    315      -0.5469      1.00000
    316      -0.5164      1.00000
    317      -0.4986      1.00000
    318      -0.4872      1.00000
    319      -0.4658      1.00000
    320      -0.4564      0.99996
    321      -0.3455      0.00005
    322       1.7922      0.00000
    323       1.8975      0.00000
    324       1.9222      0.00000
    325       1.9382      0.00000
    326       1.9726      0.00000
 spin component 2
 k-point     1 :       0.1880   -0.1880    0.5000
  band No.  band energies     occupation
    316      -0.5542      1.00000
    317      -0.5360      1.00000
    318      -0.5091      1.00000
    319      -0.5006      1.00000
    320      -0.4787      1.00000
    321      -0.4602      0.99999
    322       1.7915      0.00000
    323       1.9004      0.00000
    324       1.9211      0.00000
    325       1.9378      0.00000
    326       1.9737      0.00000
    327       1.9891      0.00000
```

The mean potential at the atoms differs from the perfect cell's so that +0.028 eV is added to each, and the perfect cell's highest filled level, −0.452 eV, is taken away. The shares are from VASP's projections on the atoms.

| Spin | Band | Level (eV) | Filling | Atoms spanned | Largest shares |
|---|---|---|---|---|---|
| up | 320 | 0.02 | 1.00 | 29 | Br36 7%, Br30 6%, Br52 6% |
| up | 321 | 0.13 | 0.00 | 4.8 | Br61 35%, Br21 27%, Br5 7% |
| down | 321 | 0.02 | 1.00 | 25.2 | Br30 7%, Br36 7%, Br14 7% |
| down | 322 | 2.27 | 0.00 | 4.6 | Se2 38%, Br33 19%, Br46 19% |

E_defect − E_perfect = −1511.9580 − (−1535.4937) = 23.536 eV.

With the second sampling of k the same atoms gave this.

```
   1 F= -.15119555E+04 E0= -.15119555E+04  d E =-.308775E-05  mag=    -0.9993
```

There the difference is −1511.9555 − (−1535.4859) = 23.530 eV. The error bar is √(0.005² + 0.002²), which is rounded to 0.01 eV.

Against the pure elements, with E_F = 0, E_f = 23.536 + (−37.293) − (−19.721) = 5.96 ± 0.01 eV. It becomes 5.96 + (−8.26) − (−3.14) = 0.84 eV when Br-rich and 5.96 + (−7.65) − (−2.73) = 1.04 eV when Br-poor.

##### Charge −1

VASP printed this energy after each step of the relaxation, in eV, and then these last iterations.

```
   1 F= -.15120487E+04 E0= -.15120487E+04  d E =-.230371E-51
   1 F= -.15122413E+04 E0= -.15122413E+04  d E =-.151224E+04
   2 F= -.15123129E+04 E0= -.15123129E+04  d E =-.151231E+04
   3 F= -.15123212E+04 E0= -.15123212E+04  d E =-.151232E+04
   4 F= -.15123272E+04 E0= -.15123272E+04  d E =-.151233E+04
   5 F= -.15123286E+04 E0= -.15123286E+04  d E =-.151233E+04
   6 F= -.15123295E+04 E0= -.15123295E+04  d E =-.151233E+04
   7 F= -.15123306E+04 E0= -.15123306E+04  d E =-.151233E+04
   8 F= -.15123310E+04 E0= -.15123310E+04  d E =-.151233E+04
   9 F= -.15123312E+04 E0= -.15123312E+04  d E =-.151233E+04
  10 F= -.15123312E+04 E0= -.15123312E+04  d E =-.151233E+04
  11 F= -.15123314E+04 E0= -.15123314E+04  d E =-.151233E+04
  12 F= -.15123315E+04 E0= -.15123315E+04  d E =-.151233E+04
   1 F= -.15123317E+04 E0= -.15123317E+04  d E =-.430884E-51

       N       E                     dE             d eps       ncg     rms          rms(c)
DAV:   1    -0.151235918890E+04   -0.15124E+04   -0.71022E-01   760   0.198E+00    0.170E+00
DAV:   2    -0.151233999713E+04    0.19192E-01   -0.85245E-02   784   0.777E-01    0.503E-01
DAV:   3    -0.151233158644E+04    0.84107E-02   -0.29003E-02   864   0.473E-01    0.178E-01
DAV:   4    -0.151233166516E+04   -0.78721E-04   -0.14424E-02   888   0.240E-01    0.125E-01
DAV:   5    -0.151233172175E+04   -0.56589E-04   -0.19879E-03   696   0.772E-02    0.115E-01
DAV:   6    -0.151233167940E+04    0.42345E-04   -0.24500E-04   368   0.590E-02
   1 F= -.15123317E+04 E0= -.15123317E+04  d E =-.430884E-51

  free  energy   TOTEN  =     -1512.33167940 eV
  energy  without entropy=    -1512.33167940  energy(sigma->0) =    -1512.33167940
```

At this charge every ion could keep its nominal one. It started from the perfect crystal's positions, slightly shaken. In 14 steps F fell by 0.28 eV, E0 ended at −1512.3317 eV, and the largest force ended at 0.043 eV/Å. Its electrons are even in number, and this run had no unpaired spins. The relaxation and the second sampling of k took 31 min of wall time on 16 CPU cores.

Its atoms are Se 1 to 3, Br 4 to 69, Cd 70, Lu 71 to 72 and Ta 73 to 81. These are the relaxed atoms nearest to the defect, and any others that moved far.

| Atom | From the defect (Å) | Offset x, y, z (Å) | Moved (Å) |
|---|---|---|---|
| Cd70 (the defect's) | 0.00 | 0.00 0.00 0.00 | 0.01 |
| Br5 | 2.66 | 2.19 1.36 −0.67 | 0.07 |
| Br59 | 2.67 | −2.16 −1.55 0.22 | 0.04 |
| Br53 | 2.76 | −1.11 1.98 1.56 | 0.07 |
| Br21 | 2.76 | 1.03 −0.85 2.41 | 0.06 |
| Br68 | 2.88 | −1.22 0.81 −2.49 | 0.10 |
| Br11 | 2.89 | 1.21 −2.12 −1.55 | 0.10 |
| Se1 | 3.93 | 3.21 −0.73 −2.14 | 0.10 |
| Se3 | 3.94 | −3.22 −0.68 −2.16 | 0.09 |
| Ta81 | 3.97 | 0.00 1.15 3.80 | 0.05 |
| Br57 | 4.50 | 2.01 2.47 3.18 | 0.05 |
| Br61 | 4.60 | −2.01 −0.29 4.13 | 0.08 |
| Br49 | 4.67 | −4.41 1.40 −0.65 | 0.04 |
| Br15 | 4.70 | 4.42 −1.57 0.28 | 0.02 |

VASP's levels round the last filled one were these, in eV.

```
 k-point     1 :       0.1880   -0.1880    0.5000
  band No.  band energies     occupation
    316      -0.4652      2.00000
    317      -0.4429      2.00000
    318      -0.4152      2.00000
    319      -0.3847      2.00000
    320      -0.3069      2.00000
    321      -0.2920      2.00000
    322       1.8105      0.00000
    323       1.8353      0.00000
    324       1.8423      0.00000
    325       1.8503      0.00000
    326       1.9264      0.00000
    327       1.9490      0.00000
```

The mean potential at the atoms differs from the perfect cell's so that +0.008 eV is added to each, and the perfect cell's highest filled level, −0.452 eV, is taken away. The shares are from VASP's projections on the atoms.

| Band | Level (eV) | Filling | Atoms spanned | Largest shares |
|---|---|---|---|---|
| 320 | 0.15 | 1.00 | 5.6 | Br53 30%, Br57 22%, Br61 16% |
| 321 | 0.17 | 1.00 | 5.5 | Br21 31%, Br61 20%, Br57 17% |
| 322 | 2.27 | 0.00 | 8.3 | Se2 26%, Br33 13%, Br46 13% |

VASP's potentials at the atoms were these, in eV.

```
       1 -64.7340       2 -64.9270       3 -64.7251       4 -69.7753       5 -68.8415
       6 -69.2792       7 -69.7120       8 -69.2945       9 -69.3087      10 -69.5230
      11 -69.6138      12 -69.7661      13 -69.0843      14 -69.2955      15 -68.9098
      16 -69.7813      17 -69.0644      18 -69.2703      19 -69.1819      20 -69.7637
      21 -68.9197      22 -69.2524      23 -69.7062      24 -69.2612      25 -69.5620
      26 -69.7565      27 -69.0022      28 -69.2666      29 -69.7104      30 -69.2914
      31 -69.3116      32 -69.6337      33 -69.6675      34 -69.7816      35 -69.1100
      36 -69.2680      37 -68.9879      38 -69.7612      39 -69.0688      40 -69.6486
      41 -69.5252      42 -69.7674      43 -69.2815      44 -69.2611      45 -69.7180
      46 -69.6872      47 -69.1967      48 -69.7780      49 -68.9024      50 -69.2698
      51 -69.7021      52 -69.2830      53 -68.9388      54 -69.2465      55 -69.2692
      56 -69.7692      57 -68.8474      58 -69.2971      59 -68.8419      60 -69.7829
      61 -68.8120      62 -69.5063      63 -69.5215      64 -69.7693      65 -69.3027
      66 -69.2584      67 -69.7322      68 -69.5820      69 -69.5248      70 -45.5850
      71 -42.4075      72 -42.4028      73 -49.7571      74 -49.7389      75 -49.5991
      76 -49.7464      77 -49.7227      78 -49.6050      79 -49.7527      80 -49.7448
      81 -49.4170
```

The point-charge model gives +0.191 eV for the images. Beyond 5.87 Å the 59 far atoms' potentials differ from the model's by −0.016 V, with a scatter of 0.129 V. So E_corr = 0.191 − (−1)(−0.016) = +0.175 eV.

E_defect − E_perfect = −1512.3317 − (−1535.4937) = 23.162 eV.

With the second sampling of k the same atoms gave this.

```
   1 F= -.15123293E+04 E0= -.15123293E+04  d E =-.221042E-11
```

There the difference is −1512.3293 − (−1535.4859) = 23.157 eV. The error bar is √(0.005² + 0.129² + 0.000²), which is rounded to 0.13 eV.

Against the pure elements, with E_F = 0, E_f = 23.162 + (0.175) + (−37.293) − (−19.721) + (−1)(−0.803) = 6.57 ± 0.13 eV. It becomes 6.57 + (−8.26) − (−3.14) = 1.44 eV when Br-rich and 6.57 + (−7.65) − (−2.73) = 1.65 eV when Br-poor.

##### Its transition levels

Its lowest states cross where E_F = (6.57 − (5.96))/1 = 0.60 eV, from 0 to −1.

#### The S-on-Br substitute, on site Br15

##### Charge +1, started with one Se oxidised by two

VASP printed this energy after each step of the relaxation, in eV, and then these last iterations.

```
   1 F= -.15178293E+04 E0= -.15178242E+04  d E =-.102145E-01
   1 F= -.15248874E+04 E0= -.15248774E+04  d E =-.152489E+04
   2 F= -.15263232E+04 E0= -.15263147E+04  d E =-.152632E+04
   3 F= -.15266723E+04 E0= -.15266676E+04  d E =-.152667E+04
   4 F= -.15270416E+04 E0= -.15270370E+04  d E =-.152704E+04
   5 F= -.15276247E+04 E0= -.15276210E+04  d E =-.152762E+04
   6 F= -.15278784E+04 E0= -.15278763E+04  d E =-.152788E+04
   7 F= -.15282410E+04 E0= -.15282410E+04  d E =-.152824E+04
   8 F= -.15285382E+04 E0= -.15285382E+04  d E =-.152854E+04
   9 F= -.15285991E+04 E0= -.15285991E+04  d E =-.152860E+04
  10 F= -.15288135E+04 E0= -.15288135E+04  d E =-.152881E+04
  11 F= -.15289245E+04 E0= -.15289245E+04  d E =-.152892E+04
  12 F= -.15289534E+04 E0= -.15289534E+04  d E =-.152895E+04
  13 F= -.15289952E+04 E0= -.15289952E+04  d E =-.152900E+04
  14 F= -.15289466E+04 E0= -.15289466E+04  d E =-.152895E+04
  15 F= -.15290244E+04 E0= -.15290244E+04  d E =-.152902E+04
  16 F= -.15290182E+04 E0= -.15290182E+04  d E =-.152902E+04
  17 F= -.15290470E+04 E0= -.15290470E+04  d E =-.152905E+04
  18 F= -.15290313E+04 E0= -.15290313E+04  d E =-.152903E+04
  19 F= -.15290540E+04 E0= -.15290540E+04  d E =-.152905E+04
  20 F= -.15290215E+04 E0= -.15290215E+04  d E =-.152902E+04
  21 F= -.15290688E+04 E0= -.15290688E+04  d E =-.152907E+04
  22 F= -.15290752E+04 E0= -.15290752E+04  d E =-.152908E+04
  23 F= -.15290495E+04 E0= -.15290495E+04  d E =-.152905E+04
  24 F= -.15290808E+04 E0= -.15290808E+04  d E =-.152908E+04
  25 F= -.15290868E+04 E0= -.15290868E+04  d E =-.152909E+04
  26 F= -.15290508E+04 E0= -.15290508E+04  d E =-.152905E+04
  27 F= -.15290903E+04 E0= -.15290903E+04  d E =-.152909E+04
  28 F= -.15290961E+04 E0= -.15290961E+04  d E =-.152910E+04
  29 F= -.15290940E+04 E0= -.15290940E+04  d E =-.152909E+04
  30 F= -.15290668E+04 E0= -.15290668E+04  d E =-.152907E+04
  31 F= -.15290662E+04 E0= -.15290662E+04  d E =-.152907E+04
  32 F= -.15289748E+04 E0= -.15289748E+04  d E =-.152897E+04
  33 F= -.15290815E+04 E0= -.15290815E+04  d E =-.152908E+04
  34 F= -.15290799E+04 E0= -.15290799E+04  d E =-.152908E+04
   1 F= -.15290819E+04 E0= -.15290819E+04  d E =-.165689E-12

       N       E                     dE             d eps       ncg     rms          rms(c)
DAV:   1    -0.152908189776E+04   -0.15291E+04   -0.65349E-05   376   0.141E-02    0.524E-03
DAV:   2    -0.152908190072E+04   -0.29591E-05   -0.30726E-05   376   0.110E-02    0.450E-03
DAV:   3    -0.152908190199E+04   -0.12739E-05   -0.13733E-05   376   0.733E-03
   1 F= -.15290819E+04 E0= -.15290819E+04  d E =-.165689E-12

  free  energy   TOTEN  =     -1529.08190199 eV
  energy  without entropy=    -1529.08190199  energy(sigma->0) =    -1529.08190199
```

It has 2 holes more than the nominal charges would give. It started from the atoms of charge 0, with that cation's neighbours drawn in. In 36 steps F fell by 11.25 eV, E0 ended at −1529.0819 eV, and the largest force ended at 0.337 eV/Å. Its electrons are even in number, and this run had no unpaired spins. The relaxation and the second sampling of k took 169 min of wall time on 16 CPU cores.

Its atoms are S 1, Se 2 to 4, Br 5 to 69, Lu 70 to 72 and Ta 73 to 81. These are the relaxed atoms nearest to the defect, and any others that moved far.

| Atom | From the defect (Å) | Offset x, y, z (Å) | Moved (Å) |
|---|---|---|---|
| S1 (the defect's) | 0.00 | 0.00 0.00 0.00 | 0.24 |
| Br55 | 2.21 | −1.07 1.42 −1.30 | 1.58 |
| Se4 | 2.28 | −0.75 1.61 1.43 | 0.56 |
| Br28 | 3.35 | 1.23 −2.25 2.15 | 0.40 |
| Br56 | 3.55 | −2.98 0.44 1.87 | 0.23 |
| Br68 | 3.64 | 1.24 3.31 0.85 | 0.14 |
| Br25 | 3.72 | −1.98 −3.08 0.64 | 0.08 |
| Br60 | 3.72 | 0.26 1.00 3.58 | 0.22 |
| Br66 | 3.88 | 0.57 −1.24 −3.63 | 0.14 |
| Br49 | 4.01 | −3.14 −1.12 −2.22 | 0.37 |
| Br12 | 4.05 | 3.61 0.49 1.76 | 0.13 |
| Br64 | 4.18 | 1.70 2.14 −3.16 | 0.30 |
| Br33 | 4.21 | 1.53 −3.74 −1.19 | 0.16 |
| Br5 | 4.38 | 3.72 −0.84 −2.14 | 0.13 |

VASP's levels round the last filled one were these, in eV.

```
 k-point     1 :       0.1880   -0.1880    0.5000
  band No.  band energies     occupation
    321      -0.4416      2.00000
    322      -0.4256      2.00000
    323      -0.4112      2.00000
    324      -0.3833      2.00000
    325      -0.3405      2.00000
    326      -0.3002      2.00000
    327       1.3343      0.00000
    328       1.5181      0.00000
    329       1.6518      0.00000
    330       1.8202      0.00000
    331       1.9677      0.00000
    332       2.0573      0.00000
```

The mean potential at the atoms differs from the perfect cell's so that +0.010 eV is added to each, and the perfect cell's highest filled level, −0.452 eV, is taken away. The shares are from VASP's projections on the atoms.

| Band | Level (eV) | Filling | Atoms spanned | Largest shares |
|---|---|---|---|---|
| 325 | 0.12 | 1.00 | 18.5 | Br59 10%, Br53 9%, Br52 9% |
| 326 | 0.16 | 1.00 | 23.6 | Br15 9%, Br24 7%, Br37 6% |
| 327 | 1.80 | 0.00 | 3.3 | Se4 43%, Br60 32%, Br55 13% |
| 328 | 1.98 | 0.00 | 5.4 | Se4 33%, Br56 20%, Br68 15% |

VASP's potentials at the atoms were these, in eV.

```
       1 -95.1690       2 -65.0370       3 -65.0345       4 -65.2677       5 -69.4816
       6 -69.2208       7 -68.9402       8 -69.4399       9 -68.9682      10 -69.2850
      11 -69.7961      12 -69.7310      13 -69.4975      14 -69.0426      15 -69.0276
      16 -69.0092      17 -69.4812      18 -69.0851      19 -69.9124      20 -69.5718
      21 -69.4496      22 -69.4215      23 -68.9353      24 -69.4119      25 -69.7876
      26 -69.4683      27 -69.4179      28 -69.1816      29 -68.9132      30 -69.4544
      31 -68.9507      32 -69.2244      33 -69.8063      34 -69.7445      35 -69.4338
      36 -68.9963      37 -68.9951      38 -68.9679      39 -69.4270      40 -68.9995
      41 -69.9398      42 -69.5524      43 -69.5020      44 -69.3092      45 -69.0276
      46 -69.4875      47 -69.6899      48 -69.5837      49 -69.4944      50 -68.9962
      51 -68.9462      52 -69.3987      53 -68.9389      54 -69.3408      55 -71.0488
      56 -70.1173      57 -69.4426      58 -69.1238      59 -69.0083      60 -70.7249
      61 -69.4499      62 -69.0889      63 -69.5051      64 -69.4831      65 -69.2859
      66 -68.9378      67 -69.4340      68 -69.7227      69 -69.5043      70 -42.5398
      71 -42.4784      72 -42.7080      73 -49.4225      74 -49.4913      75 -49.5628
      76 -49.4237      77 -49.4836      78 -49.4883      79 -49.4367      80 -49.5106
      81 -49.5668
```

The point-charge model gives +0.191 eV for the images. Beyond 5.87 Å the 56 far atoms' potentials differ from the model's by +0.025 V, with a scatter of 0.089 V. So E_corr = 0.191 − (+1)(0.025) = +0.166 eV.

E_defect − E_perfect = −1529.0819 − (−1535.4937) = 6.412 eV.

With the second sampling of k the same atoms gave this.

```
   1 F= -.15290621E+04 E0= -.15290621E+04  d E =-.385474E-19
```

There the difference is −1529.0621 − (−1535.4859) = 6.424 eV. The error bar is √(0.012² + 0.089² + 0.020²), which is rounded to 0.09 eV.

Against the pure elements, with E_F = 0, E_f = 6.412 + (0.166) + (−13.062) − (−7.876) + (+1)(−0.803) = 0.59 ± 0.09 eV. It becomes 0.59 + (0.01) − (0.00) = 0.60 eV when Br-rich and 0.59 + (−0.19) − (0.00) = 0.39 eV when Br-poor.

##### Charge +1, another start, with two parallel spins

VASP printed this energy after each step of the relaxation, in eV, and then these last iterations.

```
   1 F= -.15284035E+04 E0= -.15283965E+04  d E =-.139809E-01  mag=     2.0000
   1 F= -.15284112E+04 E0= -.15284053E+04  d E =-.152841E+04  mag=     2.0000
   2 F= -.15284176E+04 E0= -.15284119E+04  d E =-.152842E+04  mag=     2.0000
   3 F= -.15284174E+04 E0= -.15284119E+04  d E =-.152842E+04  mag=     2.0000
   4 F= -.15284194E+04 E0= -.15284141E+04  d E =-.152842E+04  mag=     2.0000
   5 F= -.15284196E+04 E0= -.15284145E+04  d E =-.152842E+04  mag=     2.0000
   6 F= -.15284203E+04 E0= -.15284152E+04  d E =-.152842E+04  mag=     2.0000
   7 F= -.15284201E+04 E0= -.15284150E+04  d E =-.152842E+04  mag=     2.0000
   8 F= -.15284210E+04 E0= -.15284159E+04  d E =-.152842E+04  mag=     2.0000
   9 F= -.15284211E+04 E0= -.15284161E+04  d E =-.152842E+04  mag=     2.0000
  10 F= -.15284220E+04 E0= -.15284171E+04  d E =-.152842E+04  mag=     2.0000
  11 F= -.15284219E+04 E0= -.15284169E+04  d E =-.152842E+04  mag=     2.0000
  12 F= -.15284225E+04 E0= -.15284176E+04  d E =-.152842E+04  mag=     2.0000
   1 F= -.15284224E+04 E0= -.15284173E+04  d E =-.102769E-01  mag=     2.0000

       N       E                     dE             d eps       ncg     rms          rms(c)
...
DAV:   2    -0.152843807202E+04    0.60162E-01   -0.22451E-01  1600   0.117E+00    0.946E-01
DAV:   3    -0.152842463195E+04    0.13440E-01   -0.76878E-02  1688   0.558E-01    0.512E-01
DAV:   4    -0.152842321798E+04    0.14140E-02   -0.48493E-02  1768   0.336E-01    0.454E-01
DAV:   5    -0.152842228953E+04    0.92844E-03   -0.19752E-02  1648   0.197E-01    0.209E-01
DAV:   6    -0.152842243011E+04   -0.14057E-03   -0.53256E-03  1408   0.123E-01    0.155E-01
DAV:   7    -0.152842243905E+04   -0.89423E-05   -0.73640E-04  1140   0.532E-02
   1 F= -.15284224E+04 E0= -.15284173E+04  d E =-.102769E-01  mag=     2.0000

  free  energy   TOTEN  =     -1528.42243905 eV
  energy  without entropy=    -1528.41216218  energy(sigma->0) =    -1528.41730062
```

It started from the neutral state's atoms. In 14 steps F fell by 0.02 eV, E0 ended at −1528.4173 eV, and the largest force ended at 0.039 eV/Å. The cell's moment was held at 2.00 μB. The relaxation and the second sampling of k took 46 min of wall time on 16 CPU cores.

Its atoms are S 1, Se 2 to 4, Br 5 to 69, Lu 70 to 72 and Ta 73 to 81. These are the relaxed atoms nearest to the defect, and any others that moved far or hold much spin, with the moments that VASP found in their spheres.

| Atom | From the defect (Å) | Offset x, y, z (Å) | Moved (Å) | Moment (μB) |
|---|---|---|---|---|
| S1 (the defect's) | 0.00 | 0.00 0.00 0.00 | 0.18 | 0.50 |
| Se4 | 2.15 | −0.93 1.70 0.93 | 0.15 | −0.02 |
| Br55 | 3.31 | −1.87 2.47 −1.15 | 0.35 | 0.08 |
| Br60 | 3.45 | 0.17 0.88 3.33 | 0.10 | 0.06 |
| Br28 | 3.52 | 1.21 −2.40 2.28 | 0.18 | 0.04 |
| Br56 | 3.62 | −3.15 0.45 1.73 | 0.08 | 0.00 |
| Br68 | 3.69 | 1.13 3.43 0.76 | 0.08 | 0.00 |
| Br25 | 3.77 | −2.09 −3.06 0.67 | 0.05 | 0.00 |
| Br49 | 3.87 | −3.12 −0.85 −2.13 | 0.06 | 0.01 |
| Br12 | 3.87 | 3.49 0.46 1.62 | 0.04 | 0.00 |
| Br66 | 3.88 | 0.37 −1.27 −3.65 | 0.09 | 0.02 |
| Br64 | 3.91 | 1.34 2.11 −3.00 | 0.08 | 0.01 |
| Br33 | 4.12 | 1.39 −3.71 −1.12 | 0.10 | 0.00 |
| Br5 | 4.15 | 3.50 −0.79 −2.09 | 0.04 | 0.01 |

VASP's levels round the last filled one were these, in eV.

```
 spin component 1
 k-point     1 :       0.1880   -0.1880    0.5000
  band No.  band energies     occupation
    322      -0.5547      1.00000
    323      -0.5453      1.00000
    324      -0.5336      1.00000
    325      -0.5191      1.00000
    326      -0.5004      1.00000
    327      -0.4813      1.00000
    328       1.6638      0.00000
    329       1.7692      0.00000
    330       1.9411      0.00000
    331       1.9702      0.00000
    332       1.9838      0.00000
    333       1.9969      0.00000
 spin component 2
 k-point     1 :       0.1880   -0.1880    0.5000
  band No.  band energies     occupation
    320      -0.5340      1.00000
    321      -0.5203      1.00000
    322      -0.5121      1.00000
    323      -0.4977      0.99996
    324      -0.4708      0.97845
    325      -0.4508      0.72905
    326      -0.4345      0.29254
    327       0.4295      0.00000
    328       1.6675      0.00000
    329       1.7774      0.00000
    330       1.9488      0.00000
    331       1.9706      0.00000
```

The mean potential at the atoms differs from the perfect cell's so that +0.015 eV is added to each, and the perfect cell's highest filled level, −0.452 eV, is taken away. The shares are from VASP's projections on the atoms.

| Spin | Band | Level (eV) | Filling | Atoms spanned | Largest shares |
|---|---|---|---|---|---|
| up | 327 | −0.01 | 1.00 | 26.4 | Br53 7%, Br59 7%, Br9 6% |
| up | 328 | 2.13 | 0.00 | 7.5 | Se4 23%, Se2 19%, Br56 11% |
| down | 325 | 0.02 | 0.73 | 31.1 | Br53 7%, Br59 6%, Br37 5% |
| down | 326 | 0.03 | 0.29 | 20.4 | Br50 13%, Br16 10%, Br36 9% |
| down | 327 | 0.90 | 0.00 | 2.4 | S1 62%, Br55 15%, Br60 10% |

The orbital that holds the hole, or part of it, spans 31.1 atoms and lies near the valence band's edge, so the hole has gone to the band. Another start for this charge left no carrier in a band, and that one counts as the defect's own state. Its cell's energy is 0.66 eV lower than this.

##### Charge 0

VASP printed this energy after each step of the relaxation, in eV, and then these last iterations.

```
   1 F= -.15285510E+04 E0= -.15285510E+04  d E =-.415189E-21  mag=     1.0000
   1 F= -.15287623E+04 E0= -.15287623E+04  d E =-.152876E+04  mag=     0.9963
   2 F= -.15288239E+04 E0= -.15288239E+04  d E =-.152882E+04  mag=     0.9947
   3 F= -.15288368E+04 E0= -.15288368E+04  d E =-.152884E+04  mag=     0.9973
   4 F= -.15288476E+04 E0= -.15288476E+04  d E =-.152885E+04  mag=     1.0002
   5 F= -.15288507E+04 E0= -.15288507E+04  d E =-.152885E+04  mag=     1.0003
   6 F= -.15288543E+04 E0= -.15288543E+04  d E =-.152885E+04  mag=     0.9992
   7 F= -.15288555E+04 E0= -.15288555E+04  d E =-.152886E+04  mag=     0.9995
   8 F= -.15288566E+04 E0= -.15288566E+04  d E =-.152886E+04  mag=     1.0000
   9 F= -.15288570E+04 E0= -.15288570E+04  d E =-.152886E+04  mag=     1.0001
  10 F= -.15288576E+04 E0= -.15288576E+04  d E =-.152886E+04  mag=     1.0000
  11 F= -.15288579E+04 E0= -.15288579E+04  d E =-.152886E+04  mag=     1.0005
  12 F= -.15288580E+04 E0= -.15288580E+04  d E =-.152886E+04  mag=     0.9999
  13 F= -.15288582E+04 E0= -.15288582E+04  d E =-.152886E+04  mag=     1.0000
   1 F= -.15288585E+04 E0= -.15288585E+04  d E =-.316672E-24  mag=     1.0000

       N       E                     dE             d eps       ncg     rms          rms(c)
DAV:   1    -0.152895398268E+04   -0.15290E+04   -0.24389E+00  1456   0.292E+00    0.311E+00
DAV:   2    -0.152888817891E+04    0.65804E-01   -0.25134E-01  1524   0.113E+00    0.103E+00
DAV:   3    -0.152885834659E+04    0.29832E-01   -0.98754E-02  1640   0.623E-01    0.356E-01
DAV:   4    -0.152885868995E+04   -0.34336E-03   -0.42986E-02  1780   0.341E-01    0.272E-01
DAV:   5    -0.152885868766E+04    0.22848E-05   -0.40779E-03  1592   0.117E-01    0.198E-01
DAV:   6    -0.152885854709E+04    0.14058E-03   -0.86501E-04  1244   0.635E-02
   1 F= -.15288585E+04 E0= -.15288585E+04  d E =-.316672E-24  mag=     1.0000

  free  energy   TOTEN  =     -1528.85854709 eV
  energy  without entropy=    -1528.85854709  energy(sigma->0) =    -1528.85854709
```

It has 1 hole more than the nominal charges would give. It started from PET-OMat's structure, with the bonds round one or two ions bent to hold the extra charge, slightly shaken. In 15 steps F fell by 0.31 eV, E0 ended at −1528.8585 eV, and the largest force ended at 0.042 eV/Å. The cell's moment is 1.00 μB. The relaxation and the second sampling of k took 50 min of wall time on 16 CPU cores.

Its atoms are S 1, Se 2 to 4, Br 5 to 69, Lu 70 to 72 and Ta 73 to 81. These are the relaxed atoms nearest to the defect, and any others that moved far or hold much spin, with the moments that VASP found in their spheres.

| Atom | From the defect (Å) | Offset x, y, z (Å) | Moved (Å) | Moment (μB) |
|---|---|---|---|---|
| S1 (the defect's) | 0.00 | 0.00 0.00 0.00 | 0.15 | 0.49 |
| Se4 | 2.16 | −0.93 1.70 0.96 | 0.18 | −0.02 |
| Br55 | 3.29 | −1.86 2.47 −1.13 | 0.39 | 0.09 |
| Br60 | 3.49 | 0.18 0.90 3.37 | 0.10 | 0.04 |
| Br28 | 3.53 | 1.20 −2.37 2.33 | 0.16 | 0.04 |
| Br56 | 3.63 | −3.15 0.45 1.75 | 0.08 | −0.01 |
| Br68 | 3.69 | 1.13 3.43 0.77 | 0.05 | −0.01 |
| Br25 | 3.75 | −2.09 −3.03 0.73 | 0.03 | 0.00 |
| Br66 | 3.84 | 0.38 −1.24 −3.61 | 0.09 | 0.01 |
| Br49 | 3.85 | −3.12 −0.83 −2.09 | 0.07 | 0.00 |
| Br12 | 3.90 | 3.50 0.49 1.66 | 0.03 | 0.00 |
| Br64 | 3.91 | 1.35 2.14 −2.97 | 0.09 | 0.00 |
| Br33 | 4.07 | 1.37 −3.67 −1.08 | 0.09 | 0.00 |
| Br5 | 4.14 | 3.51 −0.77 −2.06 | 0.05 | 0.00 |

VASP's levels round the last filled one were these, in eV.

```
 spin component 1
 k-point     1 :       0.1880   -0.1880    0.5000
  band No.  band energies     occupation
    322      -0.5180      1.00000
    323      -0.5055      1.00000
    324      -0.4962      1.00000
    325      -0.4804      1.00000
    326      -0.4524      1.00000
    327      -0.4277      1.00000
    328       1.6780      0.00000
    329       1.7884      0.00000
    330       1.9372      0.00000
    331       1.9477      0.00000
    332       1.9586      0.00000
    333       1.9866      0.00000
 spin component 2
 k-point     1 :       0.1880   -0.1880    0.5000
  band No.  band energies     occupation
    321      -0.5172      1.00000
    322      -0.5033      1.00000
    323      -0.4940      1.00000
    324      -0.4788      1.00000
    325      -0.4479      1.00000
    326      -0.4252      1.00000
    327       0.4646      0.00000
    328       1.6775      0.00000
    329       1.7935      0.00000
    330       1.9394      0.00000
    331       1.9484      0.00000
    332       1.9600      0.00000
```

The mean potential at the atoms differs from the perfect cell's so that −0.007 eV is added to each, and the perfect cell's highest filled level, −0.452 eV, is taken away. The shares are from VASP's projections on the atoms.

| Spin | Band | Level (eV) | Filling | Atoms spanned | Largest shares |
|---|---|---|---|---|---|
| up | 327 | 0.02 | 1.00 | 9.4 | Br50 28%, Br65 10%, Br36 8% |
| up | 328 | 2.12 | 0.00 | 7.4 | Se4 23%, Se2 19%, Br56 11% |
| down | 326 | 0.02 | 1.00 | 9.8 | Br50 27%, Br65 9%, Br36 8% |
| down | 327 | 0.91 | 0.00 | 2.4 | S1 62%, Br55 16%, Br60 9% |

E_defect − E_perfect = −1528.8585 − (−1535.4937) = 6.635 eV.

With the second sampling of k the same atoms gave this.

```
   1 F= -.15288455E+04 E0= -.15288455E+04  d E =-.932338E-51  mag=     0.9998
```

There the difference is −1528.8455 − (−1535.4859) = 6.640 eV. The error bar is √(0.005² + 0.001²), which is rounded to 0.01 eV.

Against the pure elements, with E_F = 0, E_f = 6.635 + (−13.062) − (−7.876) = 1.45 ± 0.01 eV. It becomes 1.45 + (0.01) − (0.00) = 1.46 eV when Br-rich and 1.45 + (−0.19) − (0.00) = 1.25 eV when Br-poor.

##### Charge −1

VASP printed this energy after each step of the relaxation, in eV, and then these last iterations.

```
   1 F= -.15273740E+04 E0= -.15273740E+04  d E =-.579930E-24
   1 F= -.15285357E+04 E0= -.15285357E+04  d E =-.152854E+04
   2 F= -.15274775E+04 E0= -.15274775E+04  d E =-.152748E+04
   3 F= -.15287160E+04 E0= -.15287160E+04  d E =-.152872E+04
   4 F= -.15288230E+04 E0= -.15288230E+04  d E =-.152882E+04
   5 F= -.15288393E+04 E0= -.15288393E+04  d E =-.152884E+04
   6 F= -.15288498E+04 E0= -.15288498E+04  d E =-.152885E+04
   7 F= -.15288488E+04 E0= -.15288488E+04  d E =-.152885E+04
   8 F= -.15288542E+04 E0= -.15288542E+04  d E =-.152885E+04
   9 F= -.15288538E+04 E0= -.15288538E+04  d E =-.152885E+04
  10 F= -.15288552E+04 E0= -.15288552E+04  d E =-.152886E+04
  11 F= -.15288551E+04 E0= -.15288551E+04  d E =-.152886E+04
  12 F= -.15288557E+04 E0= -.15288557E+04  d E =-.152886E+04
  13 F= -.15288558E+04 E0= -.15288558E+04  d E =-.152886E+04
  14 F= -.15288560E+04 E0= -.15288560E+04  d E =-.152886E+04
  15 F= -.15288559E+04 E0= -.15288559E+04  d E =-.152886E+04
   1 F= -.15288562E+04 E0= -.15288562E+04  d E =-.228166E-52

       N       E                     dE             d eps       ncg     rms          rms(c)
DAV:   1    -0.152887788497E+04   -0.15289E+04   -0.50493E-01   816   0.172E+00    0.146E+00
DAV:   2    -0.152886246613E+04    0.15419E-01   -0.61485E-02   896   0.833E-01    0.417E-01
DAV:   3    -0.152885622232E+04    0.62438E-02   -0.24089E-02   880   0.445E-01    0.134E-01
DAV:   4    -0.152885620161E+04    0.20719E-04   -0.90419E-03   908   0.187E-01    0.106E-01
DAV:   5    -0.152885620396E+04   -0.23497E-05   -0.99033E-04   696   0.599E-02
   1 F= -.15288562E+04 E0= -.15288562E+04  d E =-.228166E-52

  free  energy   TOTEN  =     -1528.85620396 eV
  energy  without entropy=    -1528.85620396  energy(sigma->0) =    -1528.85620396
```

At this charge every ion could keep its nominal one. It started from the perfect crystal's positions, slightly shaken. In 17 steps F fell by 1.48 eV, E0 ended at −1528.8562 eV, and the largest force ended at 0.019 eV/Å. Its electrons are even in number, and this run had no unpaired spins. The relaxation and the second sampling of k took 43 min of wall time on 16 CPU cores.

Its atoms are S 1, Se 2 to 4, Br 5 to 69, Lu 70 to 72 and Ta 73 to 81. These are the relaxed atoms nearest to the defect, and any others that moved far.

| Atom | From the defect (Å) | Offset x, y, z (Å) | Moved (Å) |
|---|---|---|---|
| S1 (the defect's) | 0.00 | 0.00 0.00 0.00 | 0.13 |
| Se4 | 2.02 | −0.85 1.58 0.91 | 0.49 |
| Br55 | 3.60 | −2.04 2.84 −0.86 | 0.13 |
| Br49 | 3.66 | −3.10 −0.68 −1.83 | 0.01 |
| Br66 | 3.71 | 0.40 −1.20 −3.48 | 0.04 |
| Br64 | 3.74 | 1.29 2.19 −2.75 | 0.04 |
| Br25 | 3.75 | −2.06 −2.96 1.01 | 0.01 |
| Br56 | 3.77 | −3.18 0.46 1.97 | 0.14 |
| Br28 | 3.79 | 1.27 −2.34 2.70 | 0.03 |
| Br68 | 3.84 | 1.20 3.52 0.97 | 0.08 |
| Br60 | 3.87 | 0.19 1.00 3.74 | 0.11 |
| Br33 | 3.90 | 1.37 −3.57 −0.76 | 0.02 |
| Br5 | 3.99 | 3.48 −0.68 −1.82 | 0.02 |
| Br12 | 4.05 | 3.50 0.57 1.95 | 0.01 |

VASP's levels round the last filled one were these, in eV.

```
 k-point     1 :       0.1880   -0.1880    0.5000
  band No.  band energies     occupation
    322      -0.4456      2.00000
    323      -0.3863      2.00000
    324      -0.3539      2.00000
    325      -0.2284      2.00000
    326      -0.1638      2.00000
    327      -0.1361      2.00000
    328       1.7769      0.00000
    329       1.8192      0.00000
    330       1.8318      0.00000
    331       1.8406      0.00000
    332       1.9041      0.00000
    333       1.9256      0.00000
```

The mean potential at the atoms differs from the perfect cell's so that −0.021 eV is added to each, and the perfect cell's highest filled level, −0.452 eV, is taken away. The shares are from VASP's projections on the atoms.

| Band | Level (eV) | Filling | Atoms spanned | Largest shares |
|---|---|---|---|---|
| 325 | 0.20 | 1.00 | 9 | Br50 23%, S1 18%, Br55 11% |
| 326 | 0.27 | 1.00 | 3.8 | Br50 48%, Br60 16%, Br19 5% |
| 327 | 0.30 | 1.00 | 6.2 | Br50 29%, S1 19%, Br55 18% |
| 328 | 2.21 | 0.00 | 8.1 | Se2 27%, Br12 15%, Br25 11% |

VASP's potentials at the atoms were these, in eV.

```
       1 -93.4478       2 -64.8466       3 -64.8113       4 -63.9078       5 -69.7813
       6 -68.8220       7 -69.2866       8 -69.7120       9 -69.2980      10 -69.3372
      11 -69.5903      12 -69.6666      13 -69.7822      14 -69.1351      15 -69.2937
      16 -68.9158      17 -69.7833      18 -69.0882      19 -69.5112      20 -69.4926
      21 -69.7600      22 -69.2101      23 -69.2537      24 -69.7043      25 -69.5788
      26 -69.4836      27 -69.7643      28 -68.9518      29 -69.2782      30 -69.7159
      31 -69.3094      32 -69.2063      33 -69.4506      34 -69.5391      35 -69.7921
      36 -69.0600      37 -69.2645      38 -68.8453      39 -69.7835      40 -68.9993
      41 -69.5828      42 -69.5370      43 -69.7588      44 -69.3344      45 -69.2358
      46 -69.7257      47 -69.6123      48 -69.4514      49 -69.7724      50 -68.0219
      51 -69.2819      52 -69.7053      53 -69.2958      54 -69.2566      55 -68.9335
      56 -68.9101      57 -69.7678      58 -69.0503      59 -69.2868      60 -68.3627
      61 -69.7844      62 -69.0313      63 -69.4152      64 -69.7887      65 -69.2240
      66 -69.2686      67 -69.7319      68 -68.8701      69 -69.5842      70 -42.4284
      71 -42.0871      72 -42.1707      73 -49.7744      74 -49.7388      75 -49.6315
      76 -49.7648      77 -49.7139      78 -49.5779      79 -49.7657      80 -49.7183
      81 -49.5894
```

The point-charge model gives +0.191 eV for the images. Beyond 5.87 Å the 56 far atoms' potentials differ from the model's by −0.026 V, with a scatter of 0.122 V. So E_corr = 0.191 − (−1)(−0.026) = +0.165 eV.

E_defect − E_perfect = −1528.8562 − (−1535.4937) = 6.638 eV.

With the second sampling of k the same atoms gave this.

```
   1 F= -.15288530E+04 E0= -.15288530E+04  d E =-.118407E-20
```

There the difference is −1528.8530 − (−1535.4859) = 6.633 eV. The error bar is √(0.005² + 0.122² + 0.000²), which is rounded to 0.12 eV.

Against the pure elements, with E_F = 0, E_f = 6.638 + (0.165) + (−13.062) − (−7.876) + (−1)(−0.803) = 2.42 ± 0.12 eV. It becomes 2.42 + (0.01) − (0.00) = 2.43 eV when Br-rich and 2.42 + (−0.19) − (0.00) = 2.23 eV when Br-poor.

##### Its transition levels

Its lowest states cross where E_F = (1.45 − (0.59))/1 = 0.86 eV, from +1 to 0 and E_F = (2.42 − (1.45))/1 = 0.97 eV, from 0 to −1.

#### The Nb-on-Se substitute, on site Se1

##### Charge +1

VASP printed this energy after each step of the relaxation, in eV, and then these last iterations.

```
   1 F= -.15507001E+04 E0= -.15507001E+04  d E =-.702686E-40
   1 F= -.15509144E+04 E0= -.15509144E+04  d E =-.260118E-27
   1 F= -.15510166E+04 E0= -.15510166E+04  d E =-.851748E-26
   1 F= -.15510358E+04 E0= -.15510358E+04  d E =-.627786E-19
   1 F= -.15510499E+04 E0= -.15510499E+04  d E =-.651209E-18
   1 F= -.15510522E+04 E0= -.15510522E+04  d E =-.478465E-17
   1 F= -.15510515E+04 E0= -.15510515E+04  d E =-.566359E-18
   1 F= -.15510257E+04 E0= -.15510257E+04  d E =-.157570E-56
   1 F= -.15510514E+04 E0= -.15510514E+04  d E =-.575195E-33

       N       E                     dE             d eps       ncg     rms          rms(c)
...
DAV:   6    -0.155108716000E+04   -0.11835E-01   -0.58399E-01   936   0.172E+00    0.173E+00
DAV:   7    -0.155105295714E+04    0.34203E-01   -0.14720E-01  1056   0.108E+00    0.802E-01
DAV:   8    -0.155105181578E+04    0.11414E-02   -0.10348E-01   960   0.581E-01    0.408E-01
DAV:   9    -0.155105146054E+04    0.35524E-03   -0.11987E-02   856   0.246E-01    0.299E-01
DAV:  10    -0.155105121444E+04    0.24610E-03   -0.45379E-03   968   0.268E-01    0.102E-01
DAV:  11    -0.155105135026E+04   -0.13582E-03   -0.15808E-03   848   0.138E-01
   1 F= -.15510514E+04 E0= -.15510514E+04  d E =-.575195E-33

  free  energy   TOTEN  =     -1551.05135026 eV
  energy  without entropy=    -1551.05135026  energy(sigma->0) =    -1551.05135026
```

At this charge every ion could keep its nominal one. It started from the perfect crystal's positions, slightly shaken. In 9 steps F fell by 0.35 eV, E0 ended at −1551.0513 eV, and the largest force ended at 0.043 eV/Å. Its electrons are even in number, and this run had no unpaired spins. The relaxation and the second sampling of k took 61 min of wall time on 16 CPU cores.

Its atoms are Se 1 to 2, Br 3 to 68, Nb 69, Lu 70 to 72 and Ta 73 to 81. These are the relaxed atoms nearest to the defect, and any others that moved far.

| Atom | From the defect (Å) | Offset x, y, z (Å) | Moved (Å) |
|---|---|---|---|
| Nb69 (the defect's) | 0.00 | 0.00 0.00 0.00 | 0.06 |
| Br61 | 2.41 | 1.01 −1.89 −1.11 | 0.05 |
| Br53 | 2.42 | −1.02 0.97 −1.97 | 0.06 |
| Br54 | 2.57 | −2.05 −1.37 0.72 | 0.07 |
| Br67 | 2.57 | 2.06 1.53 −0.20 | 0.10 |
| Br58 | 2.68 | 1.06 −0.82 2.33 | 0.13 |
| Br48 | 2.69 | −1.05 2.00 1.45 | 0.13 |
| Lu72 | 4.09 | 3.39 0.67 2.19 | 0.09 |
| Lu71 | 4.10 | −3.41 0.69 2.17 | 0.14 |
| Br47 | 4.53 | −2.09 −2.60 −3.07 | 0.04 |
| Br63 | 4.61 | 2.28 0.25 −4.00 | 0.05 |
| Br45 | 4.66 | −4.41 1.49 −0.29 | 0.06 |
| Br10 | 4.71 | 4.46 −1.37 0.64 | 0.04 |
| Br64 | 4.97 | −2.21 −0.17 4.44 | 0.06 |

VASP's levels round the last filled one were these, in eV.

```
 k-point     1 :       0.1880   -0.1880    0.5000
  band No.  band energies     occupation
    324      -0.4430      2.00000
    325      -0.4391      2.00000
    326      -0.4143      2.00000
    327      -0.4080      2.00000
    328      -0.3408      2.00000
    329      -0.3160      2.00000
    330       0.9088      0.00000
    331       0.9435      0.00000
    332       1.1187      0.00000
    333       1.5999      0.00000
    334       1.9450      0.00000
    335       2.0574      0.00000
```

The mean potential at the atoms differs from the perfect cell's so that +0.013 eV is added to each, and the perfect cell's highest filled level, −0.452 eV, is taken away. The shares are from VASP's projections on the atoms.

| Band | Level (eV) | Filling | Atoms spanned | Largest shares |
|---|---|---|---|---|
| 328 | 0.12 | 1.00 | 21.3 | Br51 8%, Br35 8%, Br29 7% |
| 329 | 0.15 | 1.00 | 22.1 | Br7 9%, Br13 7%, Br51 6% |
| 330 | 1.37 | 0.00 | 1.7 | Nb69 76%, Br61 9%, Br67 4% |
| 331 | 1.41 | 0.00 | 1.6 | Nb69 77%, Br53 9%, Br54 5% |
| 332 | 1.58 | 0.00 | 1.8 | Nb69 74%, Br61 9%, Br53 7% |

VASP's potentials at the atoms were these, in eV.

```
       1 -65.0502       2 -65.0555       3 -69.4861       4 -69.1575       5 -68.9313
       6 -69.4018       7 -68.9586       8 -69.2973       9 -69.8161      10 -69.7672
      11 -69.4763      12 -69.0518      13 -69.0254      14 -69.0213      15 -69.4553
      16 -69.0444      17 -69.8321      18 -69.5539      19 -69.4824      20 -69.3901
      21 -68.9516      22 -69.4282      23 -69.8558      24 -69.5507      25 -69.4611
      26 -69.0621      27 -68.9201      28 -69.4166      29 -68.9598      30 -69.3693
      31 -69.8720      32 -69.8809      33 -69.4520      34 -69.0891      35 -68.9997
      36 -69.0435      37 -69.4274      38 -69.0685      39 -69.8677      40 -69.5275
      41 -69.5036      42 -69.2811      43 -68.9699      44 -69.4407      45 -69.7160
      46 -69.5854      47 -69.4643      48 -69.6784      49 -68.9309      50 -69.3864
      51 -68.9548      52 -69.3569      53 -70.1845      54 -70.1825      55 -69.4635
      56 -69.0970      57 -69.0178      58 -69.7113      59 -69.4453      60 -69.0857
      61 -70.2348      62 -69.5742      63 -69.4845      64 -69.3434      65 -68.9584
      66 -69.4118      67 -70.1837      68 -69.5184      69 -47.2018      70 -42.5035
      71 -42.6806      72 -42.7211      73 -49.4462      74 -49.5176      75 -49.5352
      76 -49.4400      77 -49.4944      78 -49.5519      79 -49.4508      80 -49.5186
      81 -49.5589
```

The point-charge model gives +0.191 eV for the images. Beyond 5.87 Å the 58 far atoms' potentials differ from the model's by +0.022 V, with a scatter of 0.072 V. So E_corr = 0.191 − (+1)(0.022) = +0.169 eV.

E_defect − E_perfect = −1551.0513 − (−1535.4937) = −15.558 eV.

With the second sampling of k the same atoms gave this.

```
   1 F= -.15510469E+04 E0= -.15510469E+04  d E =-.165385E-37
```

There the difference is −1551.0469 − (−1535.4859) = −15.561 eV. The error bar is √(0.003² + 0.072² + 0.003²), which is rounded to 0.07 eV.

Against the pure elements, with E_F = 0, E_f = −15.558 + (0.169) + (−14.157) − (−24.534) + (+1)(−0.803) = −5.82 ± 0.07 eV. It becomes −5.82 + (−0.81) − (−5.98) = −0.65 eV when Br-rich and −5.82 + (0.01) − (−4.95) = −0.85 eV when Br-poor.

##### Charge 0

VASP printed this energy after each step of the relaxation, in eV, and then these last iterations.

```
   1 F= -.15497877E+04 E0= -.15497877E+04  d E =-.118957E-11  mag=     0.9999
   1 F= -.15497639E+04 E0= -.15497639E+04  d E =-.154976E+04  mag=     1.0040
   2 F= -.15500786E+04 E0= -.15500786E+04  d E =-.155008E+04  mag=     0.9938
   3 F= -.15500962E+04 E0= -.15500962E+04  d E =-.155010E+04  mag=     1.0014
   4 F= -.15501219E+04 E0= -.15501219E+04  d E =-.155012E+04  mag=     0.9995
   5 F= -.15501257E+04 E0= -.15501257E+04  d E =-.155013E+04  mag=     0.9998
   6 F= -.15501298E+04 E0= -.15501298E+04  d E =-.155013E+04  mag=     1.0006
   1 F= -.15501337E+04 E0= -.15501337E+04  d E =-.502665E-13  mag=     1.0000
   1 F= -.15501334E+04 E0= -.15501334E+04  d E =-.721242E-11  mag=     1.0000
   1 F= -.15501335E+04 E0= -.15501335E+04  d E =-.319590E-15  mag=     1.0000
   1 F= -.15501339E+04 E0= -.15501339E+04  d E =-.133485E-15  mag=     1.0000
   1 F= -.15501367E+04 E0= -.15501367E+04  d E =-.863746E-15  mag=     1.0000

       N       E                     dE             d eps       ncg     rms          rms(c)
...
DAV:   5    -0.155013813066E+04   -0.11669E-02   -0.17275E-02  1640   0.238E-01    0.523E-01
DAV:   6    -0.155013774125E+04    0.38941E-03   -0.18521E-03  1696   0.189E-01    0.382E-01
DAV:   7    -0.155013700536E+04    0.73589E-03   -0.65705E-03  2200   0.248E-01    0.156E-01
DAV:   8    -0.155013696361E+04    0.41753E-04   -0.27903E-03  1440   0.118E-01    0.207E-01
DAV:   9    -0.155013676772E+04    0.19589E-03   -0.59073E-04  1008   0.520E-02    0.169E-01
DAV:  10    -0.155013665997E+04    0.10776E-03   -0.20284E-04   776   0.481E-02
   1 F= -.15501367E+04 E0= -.15501367E+04  d E =-.863746E-15  mag=     1.0000

  free  energy   TOTEN  =     -1550.13665997 eV
  energy  without entropy=    -1550.13665997  energy(sigma->0) =    -1550.13665997
```

It has 1 electron more than the nominal charges would give. It started from PET-OMat's structure, with the bonds round one or two ions bent to hold the extra charge, slightly shaken. In 12 steps F fell by 0.35 eV, E0 ended at −1550.1367 eV, and the largest force ended at 0.026 eV/Å. The cell's moment is 1.00 μB. The relaxation and the second sampling of k took 73 min of wall time on 16 CPU cores.

Its atoms are Se 1 to 2, Br 3 to 68, Nb 69, Lu 70 to 72 and Ta 73 to 81. These are the relaxed atoms nearest to the defect, and any others that moved far or hold much spin, with the moments that VASP found in their spheres.

| Atom | From the defect (Å) | Offset x, y, z (Å) | Moved (Å) | Moment (μB) |
|---|---|---|---|---|
| Nb69 (the defect's) | 0.00 | 0.00 0.00 0.00 | 0.09 | 0.87 |
| Br53 | 2.46 | −1.07 1.04 −1.95 | 0.17 | −0.02 |
| Br61 | 2.46 | 1.04 −1.96 −1.06 | 0.14 | 0.00 |
| Br54 | 2.63 | −2.11 −1.42 0.66 | 0.05 | 0.01 |
| Br67 | 2.65 | 2.17 1.49 −0.33 | 0.05 | 0.01 |
| Br58 | 2.71 | 1.07 −0.81 2.35 | 0.14 | 0.00 |
| Br48 | 2.71 | −1.02 2.02 1.49 | 0.11 | 0.00 |
| Lu71 | 3.97 | −3.30 0.61 2.12 | 0.09 | 0.00 |
| Lu72 | 3.99 | 3.35 0.69 2.04 | 0.07 | 0.00 |
| Br47 | 4.53 | −2.05 −2.60 −3.10 | 0.05 | 0.00 |
| Br63 | 4.63 | 2.30 0.22 −4.01 | 0.07 | 0.00 |
| Br45 | 4.67 | −4.42 1.50 −0.27 | 0.01 | 0.00 |
| Br10 | 4.77 | 4.51 −1.41 0.64 | 0.02 | 0.00 |
| Br52 | 4.99 | 2.25 2.66 3.58 | 0.04 | 0.00 |

VASP's levels round the last filled one were these, in eV.

```
 spin component 1
 k-point     1 :       0.1880   -0.1880    0.5000
  band No.  band energies     occupation
    325      -0.5375      1.00000
    326      -0.5182      1.00000
    327      -0.5058      1.00000
    328      -0.4608      1.00000
    329      -0.4354      1.00000
    330       1.0155      1.00000
    331       1.5861      0.00000
    332       1.6961      0.00000
    333       1.7640      0.00000
    334       1.8996      0.00000
    335       1.9756      0.00000
    336       1.9803      0.00000
 spin component 2
 k-point     1 :       0.1880   -0.1880    0.5000
  band No.  band energies     occupation
    324      -0.5453      1.00000
    325      -0.5373      1.00000
    326      -0.5188      1.00000
    327      -0.5043      1.00000
    328      -0.4608      1.00000
    329      -0.4353      1.00000
    330       1.6400      0.00000
    331       1.7849      0.00000
    332       1.9695      0.00000
    333       1.9775      0.00000
    334       1.9837      0.00000
    335       2.0396      0.00000
```

The mean potential at the atoms differs from the perfect cell's so that +0.001 eV is added to each, and the perfect cell's highest filled level, −0.452 eV, is taken away. The shares are from VASP's projections on the atoms.

| Spin | Band | Level (eV) | Filling | Atoms spanned | Largest shares |
|---|---|---|---|---|---|
| up | 330 | 1.47 | 1.00 | 1.8 | Nb69 75%, Br61 7%, Br67 4% |
| up | 331 | 2.04 | 0.00 | 4.2 | Nb69 45%, Se1 14%, Br10 7% |
| down | 329 | 0.02 | 1.00 | 24.2 | Br7 8%, Br13 8%, Br57 6% |
| down | 330 | 2.09 | 0.00 | 6.9 | Se2 22%, Se1 22%, Br32 11% |

E_defect − E_perfect = −1550.1367 − (−1535.4937) = −14.643 eV.

With the second sampling of k the same atoms gave this.

```
   1 F= -.15501300E+04 E0= -.15501300E+04  d E =-.394869E-18  mag=     1.0000
```

There the difference is −1550.1300 − (−1535.4859) = −14.644 eV. The error bar is √(0.001² + 0.002²), which is rounded to 0.01 eV.

Against the pure elements, with E_F = 0, E_f = −14.643 + (−14.157) − (−24.534) = −4.27 ± 0.01 eV. It becomes −4.27 + (−0.81) − (−5.98) = 0.90 eV when Br-rich and −4.27 + (0.01) − (−4.95) = 0.70 eV when Br-poor.

##### Charge −1, with two parallel spins

VASP printed this energy after each step of the relaxation, in eV, and then these last iterations.

```
   1 F= -.15484082E+04 E0= -.15484058E+04  d E =-.468427E-02  mag=     2.0000
   1 F= -.15486358E+04 E0= -.15486358E+04  d E =-.154864E+04  mag=     2.0000
   2 F= -.15487213E+04 E0= -.15487213E+04  d E =-.154872E+04  mag=     2.0000
   3 F= -.15488090E+04 E0= -.15488090E+04  d E =-.154881E+04  mag=     2.0000
   4 F= -.15488671E+04 E0= -.15488671E+04  d E =-.154887E+04  mag=     2.0000
   5 F= -.15488856E+04 E0= -.15488856E+04  d E =-.154889E+04  mag=     2.0000
   6 F= -.15489038E+04 E0= -.15489038E+04  d E =-.154890E+04  mag=     2.0000
   7 F= -.15489075E+04 E0= -.15489075E+04  d E =-.154891E+04  mag=     2.0000
   8 F= -.15489093E+04 E0= -.15489093E+04  d E =-.154891E+04  mag=     2.0000
   9 F= -.15489097E+04 E0= -.15489097E+04  d E =-.154891E+04  mag=     2.0000
  10 F= -.15489105E+04 E0= -.15489105E+04  d E =-.154891E+04  mag=     2.0000
  11 F= -.15489106E+04 E0= -.15489106E+04  d E =-.154891E+04  mag=     2.0000
  12 F= -.15489108E+04 E0= -.15489108E+04  d E =-.154891E+04  mag=     2.0000
  13 F= -.15489112E+04 E0= -.15489112E+04  d E =-.154891E+04  mag=     2.0000
   1 F= -.15489119E+04 E0= -.15489119E+04  d E =-.293749E-54  mag=     2.0000

       N       E                     dE             d eps       ncg     rms          rms(c)
...
DAV:   5    -0.154891435680E+04   -0.52468E-03   -0.18336E-02  1640   0.251E-01    0.304E-01
DAV:   6    -0.154891369141E+04    0.66539E-03   -0.25322E-03  1960   0.145E-01    0.150E-01
DAV:   7    -0.154891251616E+04    0.11753E-02   -0.22851E-03  1760   0.212E-01    0.551E-02
DAV:   8    -0.154891205662E+04    0.45954E-03   -0.21363E-03  1752   0.166E-01    0.113E-01
DAV:   9    -0.154891194956E+04    0.10706E-03   -0.22407E-03  1648   0.945E-02    0.820E-02
DAV:  10    -0.154891191123E+04    0.38337E-04   -0.44046E-04   920   0.604E-02
   1 F= -.15489119E+04 E0= -.15489119E+04  d E =-.293749E-54  mag=     2.0000

  free  energy   TOTEN  =     -1548.91191123 eV
  energy  without entropy=    -1548.91191123  energy(sigma->0) =    -1548.91191123
```

It has 2 electrons more than the nominal charges would give. It started from the neutral state's atoms. In 15 steps F fell by 0.50 eV, E0 ended at −1548.9119 eV, and the largest force ended at 0.024 eV/Å. The cell's moment was held at 2.00 μB. The relaxation and the second sampling of k took 68 min of wall time on 16 CPU cores.

Its atoms are Se 1 to 2, Br 3 to 68, Nb 69, Lu 70 to 72 and Ta 73 to 81. These are the relaxed atoms nearest to the defect, and any others that moved far or hold much spin, with the moments that VASP found in their spheres.

| Atom | From the defect (Å) | Offset x, y, z (Å) | Moved (Å) | Moment (μB) |
|---|---|---|---|---|
| Nb69 (the defect's) | 0.00 | 0.00 0.00 0.00 | 0.13 | 0.90 |
| Br61 | 2.42 | 1.07 −1.89 −1.07 | 0.18 | −0.03 |
| Br53 | 2.50 | −1.10 1.02 −2.00 | 0.15 | 0.02 |
| Br67 | 2.63 | 2.09 1.57 −0.30 | 0.08 | 0.01 |
| Br54 | 2.65 | −2.16 −1.41 0.60 | 0.04 | 0.01 |
| Br58 | 2.68 | 0.93 −0.76 2.40 | 0.24 | 0.01 |
| Br48 | 2.73 | −1.09 2.03 1.45 | 0.10 | −0.01 |
| Lu72 | 3.91 | 3.31 0.60 2.00 | 0.11 | 0.01 |
| Lu71 | 3.97 | −3.34 0.58 2.07 | 0.10 | 0.00 |
| Br10 | 4.57 | 4.20 −1.60 0.83 | 0.41 | 0.13 |
| Br47 | 4.59 | −2.13 −2.60 −3.13 | 0.05 | 0.00 |
| Br63 | 4.65 | 2.23 0.23 −4.08 | 0.06 | 0.00 |
| Br45 | 4.72 | −4.47 1.50 −0.29 | 0.05 | 0.00 |
| Br23 | 4.76 | −0.86 −4.67 −0.33 | 0.35 | 0.12 |
| Se1 | 6.59 | 6.59 −0.11 −0.27 | 0.17 | 0.39 |

VASP's levels round the last filled one were these, in eV.

```
 spin component 1
 k-point     1 :       0.1880   -0.1880    0.5000
  band No.  band energies     occupation
    326      -0.4660      1.00000
    327      -0.4318      1.00000
    328      -0.4073      1.00000
    329      -0.3524      1.00000
    330       0.9351      1.00000
    331       1.2037      1.00000
    332       1.7833      0.00000
    333       1.8246      0.00000
    334       1.8370      0.00000
    335       1.8413      0.00000
    336       1.8870      0.00000
    337       1.9230      0.00000
 spin component 2
 k-point     1 :       0.1880   -0.1880    0.5000
  band No.  band energies     occupation
    324      -0.4808      1.00000
    325      -0.4650      1.00000
    326      -0.4374      1.00000
    327      -0.3883      1.00000
    328      -0.3724      1.00000
    329      -0.3133      1.00000
    330       1.7469      0.00000
    331       1.8204      0.00000
    332       1.8364      0.00000
    333       1.8406      0.00000
    334       1.9192      0.00000
    335       1.9323      0.00000
```

The mean potential at the atoms differs from the perfect cell's so that −0.029 eV is added to each, and the perfect cell's highest filled level, −0.452 eV, is taken away. The shares are from VASP's projections on the atoms.

| Spin | Band | Level (eV) | Filling | Atoms spanned | Largest shares |
|---|---|---|---|---|---|
| up | 330 | 1.36 | 1.00 | 4.4 | Se1 39%, Br10 19%, Br23 18% |
| up | 331 | 1.63 | 1.00 | 1.8 | Nb69 74%, Br53 9%, Br54 4% |
| up | 332 | 2.21 | 0.00 | 4.4 | Nb69 44%, Ta74 14%, Ta73 8% |
| down | 329 | 0.11 | 1.00 | 8.8 | Br26 20%, Br23 16%, Br10 14% |
| down | 330 | 2.17 | 0.00 | 6.9 | Se1 31%, Se2 12%, Br10 11% |

VASP's potentials at the atoms were these, in eV.

```
       1 -63.4983       2 -64.8472       3 -69.7804       4 -68.5270       5 -69.2913
       6 -69.6995       7 -69.3028       8 -69.2701       9 -69.4391      10 -68.4790
      11 -69.7750      12 -69.0817      13 -69.2939      14 -68.5731      15 -69.7948
      16 -69.0544      17 -69.4619      18 -69.4680      19 -69.7464      20 -69.2602
      21 -69.2339      22 -69.7016      23 -68.4972      24 -69.6163      25 -69.7477
      26 -68.7998      27 -69.2691      28 -69.7203      29 -69.3083      30 -69.3640
      31 -69.6382      32 -69.6297      33 -69.7889      34 -69.1537      35 -69.2276
      36 -68.9232      37 -69.7666      38 -69.1193      39 -69.5165      40 -69.5163
      41 -69.7512      42 -69.2216      43 -69.2432      44 -69.7067      45 -69.5552
      46 -69.4992      47 -69.7462      48 -69.1999      49 -69.2779      50 -69.6932
      51 -69.2958      52 -69.2478      53 -68.7964      54 -69.2985      55 -69.7707
      56 -69.0924      57 -69.2681      58 -69.0441      59 -69.7817      60 -69.0480
      61 -69.3715      62 -69.5640      63 -69.7670      64 -69.3638      65 -69.2547
      66 -69.7261      67 -69.3544      68 -69.4636      69 -45.3754      70 -42.1228
      71 -42.4861      72 -42.1579      73 -49.7794      74 -49.7363      75 -49.6146
      76 -49.7668      77 -49.6783      78 -49.6576      79 -49.7713      80 -49.7061
      81 -49.6115
```

The point-charge model gives +0.191 eV for the images. Beyond 5.87 Å the 60 far atoms' potentials differ from the model's by −0.035 V, with a scatter of 0.210 V. So E_corr = 0.191 − (−1)(−0.035) = +0.156 eV.

E_defect − E_perfect = −1548.9119 − (−1535.4937) = −13.418 eV.

With the second sampling of k the same atoms gave this.

```
   1 F= -.15489140E+04 E0= -.15489140E+04  d E =-.189305E-12  mag=     2.0001
```

There the difference is −1548.9140 − (−1535.4859) = −13.428 eV. The error bar is √(0.010² + 0.210² + 0.001²), which is rounded to 0.21 eV.

Against the pure elements, with E_F = 0, E_f = −13.418 + (0.156) + (−14.157) − (−24.534) + (−1)(−0.803) = −2.08 ± 0.21 eV. It becomes −2.08 + (−0.81) − (−5.98) = 3.09 eV when Br-rich and −2.08 + (0.01) − (−4.95) = 2.88 eV when Br-poor.

##### Charge −1, another start

VASP printed this energy after each step of the relaxation, in eV, and then these last iterations.

```
   1 F= -.15479609E+04 E0= -.15479547E+04  d E =-.122325E-01
   1 F= -.15483616E+04 E0= -.15483616E+04  d E =-.154836E+04
   2 F= -.15484841E+04 E0= -.15484841E+04  d E =-.154848E+04
   3 F= -.15485834E+04 E0= -.15485834E+04  d E =-.154858E+04
   4 F= -.15485923E+04 E0= -.15485923E+04  d E =-.154859E+04
   5 F= -.15486086E+04 E0= -.15486086E+04  d E =-.154861E+04
   6 F= -.15486084E+04 E0= -.15486084E+04  d E =-.154861E+04
   7 F= -.15486140E+04 E0= -.15486140E+04  d E =-.154861E+04
   8 F= -.15486157E+04 E0= -.15486157E+04  d E =-.154862E+04
   9 F= -.15486193E+04 E0= -.15486193E+04  d E =-.154862E+04
  10 F= -.15486239E+04 E0= -.15486239E+04  d E =-.154862E+04
  11 F= -.15486289E+04 E0= -.15486289E+04  d E =-.154863E+04
  12 F= -.15486376E+04 E0= -.15486376E+04  d E =-.154864E+04
  13 F= -.15485783E+04 E0= -.15485783E+04  d E =-.154858E+04
  14 F= -.15486452E+04 E0= -.15486452E+04  d E =-.154865E+04
  15 F= -.15486200E+04 E0= -.15486200E+04  d E =-.154862E+04
  16 F= -.15486536E+04 E0= -.15486536E+04  d E =-.154865E+04
  17 F= -.15486359E+04 E0= -.15486359E+04  d E =-.154864E+04
  18 F= -.15486609E+04 E0= -.15486609E+04  d E =-.154866E+04
  19 F= -.15486628E+04 E0= -.15486628E+04  d E =-.154866E+04
   1 F= -.15486642E+04 E0= -.15486642E+04  d E =-.853881E-12

       N       E                     dE             d eps       ncg     rms          rms(c)
...
DAV:   3    -0.154870269824E+04    0.28011E-01   -0.62779E-01  1008   0.132E+00    0.192E+00
DAV:   4    -0.154867296125E+04    0.29737E-01   -0.88510E-01  1008   0.988E-01    0.967E-01
DAV:   5    -0.154866325090E+04    0.97104E-02   -0.93309E-02  1008   0.660E-01    0.315E-01
DAV:   6    -0.154866458744E+04   -0.13365E-02   -0.21040E-02   848   0.293E-01    0.263E-01
DAV:   7    -0.154866435216E+04    0.23529E-03   -0.33700E-03   968   0.144E-01    0.136E-01
DAV:   8    -0.154866424386E+04    0.10830E-03   -0.10550E-03   568   0.749E-02
   1 F= -.15486642E+04 E0= -.15486642E+04  d E =-.853881E-12

  free  energy   TOTEN  =     -1548.66424386 eV
  energy  without entropy=    -1548.66424386  energy(sigma->0) =    -1548.66424386
```

It has 2 electrons more than the nominal charges would give. It started from the neutral state's atoms. In 21 steps F fell by 0.70 eV, E0 ended at −1548.6642 eV, and the largest force ended at 0.053 eV/Å. Its electrons are even in number, and this run had no unpaired spins. The relaxation and the second sampling of k took 71 min of wall time on 16 CPU cores.

Its atoms are Se 1 to 2, Br 3 to 68, Nb 69, Lu 70 to 72 and Ta 73 to 81. These are the relaxed atoms nearest to the defect, and any others that moved far.

| Atom | From the defect (Å) | Offset x, y, z (Å) | Moved (Å) |
|---|---|---|---|
| Nb69 (the defect's) | 0.00 | 0.00 0.00 0.00 | 0.18 |
| Br61 | 2.41 | 1.06 −1.91 −1.02 | 0.27 |
| Br53 | 2.45 | −1.00 0.92 −2.04 | 0.10 |
| Br54 | 2.58 | −2.08 −1.39 0.65 | 0.11 |
| Br67 | 2.62 | 2.09 1.55 −0.28 | 0.13 |
| Br58 | 2.63 | 0.94 −0.67 2.36 | 0.32 |
| Br48 | 2.70 | −1.07 2.08 1.35 | 0.04 |
| Lu71 | 3.97 | −3.35 0.69 2.02 | 0.09 |
| Lu72 | 4.02 | 3.47 0.59 1.96 | 0.18 |
| Br10 | 4.51 | 4.10 −1.67 0.87 | 0.58 |
| Br23 | 4.61 | −0.76 −4.53 −0.42 | 0.51 |
| Br47 | 4.64 | −2.11 −2.63 −3.18 | 0.03 |
| Br45 | 4.68 | −4.41 1.53 −0.38 | 0.05 |
| Br63 | 4.70 | 2.26 0.21 −4.12 | 0.08 |
| Se1 | 6.70 | 6.69 −0.20 −0.42 | 0.31 |

VASP's levels round the last filled one were these, in eV.

```
 k-point     1 :       0.1880   -0.1880    0.5000
  band No.  band energies     occupation
    325      -0.4001      2.00000
    326      -0.3557      2.00000
    327      -0.2956      2.00000
    328      -0.2629      2.00000
    329      -0.1513      2.00000
    330       1.3010      2.00000
    331       1.5116      0.00000
    332       1.6655      0.00000
    333       1.7169      0.00000
    334       1.8072      0.00000
    335       1.8257      0.00000
    336       1.8317      0.00000
```

The mean potential at the atoms differs from the perfect cell's so that −0.038 eV is added to each, and the perfect cell's highest filled level, −0.452 eV, is taken away. The shares are from VASP's projections on the atoms.

| Band | Level (eV) | Filling | Atoms spanned | Largest shares |
|---|---|---|---|---|
| 327 | 0.12 | 1.00 | 10.4 | Br4 18%, Br14 17%, Br26 13% |
| 328 | 0.15 | 1.00 | 14.1 | Br23 12%, Br10 12%, Br4 12% |
| 329 | 0.26 | 1.00 | 6.4 | Br10 27%, Br26 21%, Br23 16% |
| 330 | 1.72 | 1.00 | 5.2 | Se1 35%, Nb69 21%, Br10 10% |
| 331 | 1.93 | 0.00 | 1.6 | Nb69 78%, Br53 8%, Br54 4% |

An extra carrier sits on Se1, 6.7 Å away, so this state is a polaron at a distance from the defect, and a nearer ion might bind it more strongly.

VASP's potentials at the atoms were these, in eV.

```
       1 -62.6303       2 -64.6206       3 -69.7926       4 -68.3656       5 -69.2940
       6 -69.7108       7 -69.3053       8 -69.2118       9 -69.1394      10 -68.0870
      11 -69.7772      12 -69.0200      13 -69.2978      14 -68.4307      15 -69.8007
      16 -69.0044      17 -69.3774      18 -69.4308      19 -69.7763      20 -69.2462
      21 -69.2648      22 -69.7318      23 -68.3207      24 -69.6139      25 -69.7751
      26 -68.7324      27 -69.2809      28 -69.7294      29 -69.3089      30 -69.3971
      31 -69.6212      32 -69.4743      33 -69.7836      34 -69.1564      35 -69.2774
      36 -68.8700      37 -69.7730      38 -69.1179      39 -69.4017      40 -69.4650
      41 -69.7722      42 -69.1626      43 -69.2635      44 -69.7136      45 -69.4743
      46 -69.5046      47 -69.7719      48 -69.3241      49 -69.2826      50 -69.7082
      51 -69.3057      52 -69.2222      53 -69.6188      54 -69.7460      55 -69.7935
      56 -69.0807      57 -69.2727      58 -69.3600      59 -69.7877      60 -69.0225
      61 -69.7034      62 -69.5814      63 -69.7649      64 -69.3678      65 -69.2562
      66 -69.7215      67 -69.5680      68 -69.3753      69 -46.2599      70 -42.0541
      71 -42.5453      72 -42.0686      73 -49.7784      74 -49.7396      75 -49.5753
      76 -49.7764      77 -49.7277      78 -49.6483      79 -49.7731      80 -49.7188
      81 -49.5917
```

Se1, 6.7 Å away, lies 2.3 V from the far atoms' median. So the alignment leaves out Se1, Br9 and Br14.

The point-charge model gives +0.191 eV for the images. Beyond 5.87 Å the 57 remaining far atoms' potentials differ from the model's by −0.014 V, with a scatter of 0.138 V. So E_corr = 0.191 − (−1)(−0.014) = +0.177 eV.

E_defect − E_perfect = −1548.6642 − (−1535.4937) = −13.171 eV.

With the second sampling of k the same atoms gave this.

```
   1 F= -.15486471E+04 E0= -.15486471E+04  d E =-.961281E-10
```

There the difference is −1548.6471 − (−1535.4859) = −13.161 eV. The error bar is √(0.009² + 0.138² + 0.004²), which is rounded to 0.14 eV.

Against the pure elements, with E_F = 0, E_f = −13.171 + (0.177) + (−14.157) − (−24.534) + (−1)(−0.803) = −1.81 ± 0.14 eV. It becomes −1.81 + (−0.81) − (−5.98) = 3.36 eV when Br-rich and −1.81 + (0.01) − (−4.95) = 3.15 eV when Br-poor. The first start shown for this charge has a formation energy lower by 0.268 eV, and that one counts.

##### Its transition levels

Its lowest states cross where E_F = (−4.27 − (−5.82))/1 = 1.55 eV, from +1 to 0 and E_F = (−2.08 − (−4.27))/1 = 2.18 eV, from 0 to −1.

#### The H interstitial, from void 1

##### Charge +1

VASP printed this energy after each step of the relaxation, in eV, and then these last iterations.

```
   1 F= -.15392897E+04 E0= -.15392897E+04  d E =-.719878E-20
   1 F= -.15393220E+04 E0= -.15393220E+04  d E =-.153932E+04
   2 F= -.15394049E+04 E0= -.15394049E+04  d E =-.153940E+04
   3 F= -.15394236E+04 E0= -.15394236E+04  d E =-.153942E+04
   4 F= -.15394501E+04 E0= -.15394501E+04  d E =-.153945E+04
   5 F= -.15394601E+04 E0= -.15394601E+04  d E =-.153946E+04
   6 F= -.15394800E+04 E0= -.15394800E+04  d E =-.153948E+04
   7 F= -.15394723E+04 E0= -.15394723E+04  d E =-.153947E+04
   8 F= -.15394891E+04 E0= -.15394891E+04  d E =-.153949E+04
   9 F= -.15394907E+04 E0= -.15394907E+04  d E =-.153949E+04
  10 F= -.15394937E+04 E0= -.15394937E+04  d E =-.153949E+04
  11 F= -.15394936E+04 E0= -.15394936E+04  d E =-.153949E+04
  12 F= -.15394956E+04 E0= -.15394956E+04  d E =-.153950E+04
  13 F= -.15394961E+04 E0= -.15394961E+04  d E =-.153950E+04
  14 F= -.15394968E+04 E0= -.15394968E+04  d E =-.153950E+04
  15 F= -.15394968E+04 E0= -.15394968E+04  d E =-.153950E+04
  16 F= -.15394972E+04 E0= -.15394972E+04  d E =-.153950E+04
  17 F= -.15394970E+04 E0= -.15394970E+04  d E =-.153950E+04
   1 F= -.15394976E+04 E0= -.15394976E+04  d E =-.489164E-16

       N       E                     dE             d eps       ncg     rms          rms(c)
DAV:   1    -0.153954727893E+04   -0.15395E+04   -0.13011E+00   736   0.212E+00    0.226E+00
DAV:   2    -0.153951161746E+04    0.35661E-01   -0.14934E-01   848   0.104E+00    0.668E-01
DAV:   3    -0.153949766676E+04    0.13951E-01   -0.49740E-02   872   0.488E-01    0.211E-01
DAV:   4    -0.153949759832E+04    0.68448E-04   -0.18048E-02   864   0.239E-01    0.166E-01
DAV:   5    -0.153949766370E+04   -0.65382E-04   -0.19315E-03   712   0.792E-02    0.146E-01
DAV:   6    -0.153949758455E+04    0.79142E-04   -0.19878E-04   400   0.630E-02
   1 F= -.15394976E+04 E0= -.15394976E+04  d E =-.489164E-16

  free  energy   TOTEN  =     -1539.49758455 eV
  energy  without entropy=    -1539.49758455  energy(sigma->0) =    -1539.49758455
```

At this charge every ion could keep its nominal one. It started from PET-OMat's structure, slightly shaken. In 19 steps F fell by 0.21 eV, E0 ended at −1539.4976 eV, and the largest force ended at 0.057 eV/Å. Its electrons are even in number, and this run had no unpaired spins. The relaxation and the second sampling of k took 53 min of wall time on 16 CPU cores.

Its atoms are H 1, Se 2 to 4, Br 5 to 70, Lu 71 to 73 and Ta 74 to 82. These are the relaxed atoms nearest to the defect, and any others that moved far.

| Atom | From the defect (Å) | Offset x, y, z (Å) | Moved (Å) |
|---|---|---|---|
| H1 (the defect's) | 0.00 | 0.00 0.00 0.00 |  |
| Br58 | 1.49 | 0.48 −0.89 1.09 | 0.15 |
| Br38 | 2.17 | −0.52 1.37 −1.61 | 0.16 |
| Br54 | 3.11 | −2.67 −1.50 −0.55 | 0.05 |
| Br6 | 3.44 | 0.56 −2.04 −2.72 | 0.03 |
| Br40 | 3.46 | −0.38 2.75 2.06 | 0.07 |
| Br66 | 3.46 | 2.68 2.15 0.37 | 0.05 |
| Ta82 | 3.50 | −1.84 −2.42 1.75 | 0.28 |
| Br48 | 3.88 | −2.69 −0.41 2.78 | 0.11 |
| Lu72 | 3.95 | 1.63 2.98 −2.00 | 0.02 |
| Br10 | 4.20 | 3.91 −1.44 −0.54 | 0.03 |
| Br22 | 4.30 | −0.58 −4.25 0.31 | 0.08 |
| Lu73 | 4.45 | −1.60 −3.54 −2.18 | 0.18 |
| Br44 | 4.47 | −3.92 2.13 0.33 | 0.02 |

VASP's levels round the last filled one were these, in eV.

```
 k-point     1 :       0.1880   -0.1880    0.5000
  band No.  band energies     occupation
    322      -0.4228      2.00000
    323      -0.4117      2.00000
    324      -0.3837      2.00000
    325      -0.3793      2.00000
    326      -0.3122      2.00000
    327      -0.2927      2.00000
    328       1.6237      0.00000
    329       1.6893      0.00000
    330       1.7269      0.00000
    331       1.7657      0.00000
    332       1.7811      0.00000
    333       1.8696      0.00000
```

The mean potential at the atoms differs from the perfect cell's so that +0.007 eV is added to each, and the perfect cell's highest filled level, −0.452 eV, is taken away. The shares are from VASP's projections on the atoms.

| Band | Level (eV) | Filling | Atoms spanned | Largest shares |
|---|---|---|---|---|
| 326 | 0.15 | 1.00 | 21.9 | Br31 8%, Br37 8%, Br29 6% |
| 327 | 0.17 | 1.00 | 22.4 | Br59 8%, Br9 8%, Br53 7% |
| 328 | 2.08 | 0.00 | 9.7 | Se3 17%, Se2 14%, Se4 14% |

VASP's potentials at the atoms were these, in eV.

```
       1 -40.1125       2 -64.9680       3 -65.0538       4 -64.9698       5 -69.4242
       6 -68.9998       7 -68.9059       8 -69.3847       9 -68.9500      10 -69.2887
      11 -69.7401      12 -69.6911      13 -69.4459      14 -69.1069      15 -68.9852
      16 -68.9331      17 -69.4100      18 -69.0791      19 -69.8023      20 -69.9489
      21 -69.4458      22 -69.7674      23 -68.9194      24 -69.4073      25 -69.7786
      26 -69.5646      27 -69.4375      28 -68.9829      29 -68.9153      30 -69.4009
      31 -68.9524      32 -69.3103      33 -70.1112      34 -69.7415      35 -69.4449
      36 -69.0995      37 -68.9713      38 -69.0975      39 -69.4363      40 -69.0895
      41 -69.7696      42 -69.5385      43 -69.4438      44 -69.3238      45 -68.9078
      46 -69.3862      47 -69.6581      48 -69.9246      49 -69.4216      50 -69.0169
      51 -68.9187      52 -69.3767      53 -68.9482      54 -69.9068      55 -69.7915
      56 -69.7543      57 -69.4350      58 -70.3840      59 -68.9556      60 -68.9555
      61 -69.4229      62 -70.1409      63 -69.7343      64 -69.5239      65 -69.4555
      66 -69.3344      67 -68.9168      68 -69.3980      69 -69.6954      70 -69.5500
      71 -42.4590      72 -42.5272      73 -42.5991      74 -49.4475      75 -49.4518
      76 -49.5994      77 -49.4503      78 -49.4487      79 -49.5920      80 -49.4521
      81 -49.4376      82 -50.0411
```

The point-charge model gives +0.191 eV for the images. Beyond 5.87 Å the 53 far atoms' potentials differ from the model's by −0.004 V, with a scatter of 0.098 V. So E_corr = 0.191 − (+1)(−0.004) = +0.195 eV.

E_defect − E_perfect = −1539.4976 − (−1535.4937) = −4.004 eV.

With the second sampling of k the same atoms gave this.

```
   1 F= -.15394930E+04 E0= -.15394930E+04  d E =-.100272E-22
```

There the difference is −1539.4930 − (−1535.4859) = −4.007 eV. The error bar is √(0.003² + 0.098² + 0.002²), which is rounded to 0.10 eV.

Against the pure elements, with E_F = 0, E_f = −4.004 + (0.195) − (−3.397) + (+1)(−0.803) = −1.22 ± 0.10 eV. It becomes −1.22 − (−0.55) = −0.67 eV when Br-rich and −1.22 − (−0.35) = −0.87 eV when Br-poor.

##### Charge 0

VASP printed this energy after each step of the relaxation, in eV, and then these last iterations.

```
   1 F= -.15374723E+04 E0= -.15374700E+04  d E =-.450596E-02  mag=     1.0042
   1 F= -.15377209E+04 E0= -.15377158E+04  d E =-.153772E+04  mag=     0.2552
   2 F= -.15378998E+04 E0= -.15378959E+04  d E =-.153790E+04  mag=     0.7845
   3 F= -.15380819E+04 E0= -.15380819E+04  d E =-.153808E+04  mag=     0.3330
   4 F= -.15382015E+04 E0= -.15382015E+04  d E =-.153820E+04  mag=     0.9544
   5 F= -.15382917E+04 E0= -.15382917E+04  d E =-.153829E+04  mag=     0.9979
   6 F= -.15383109E+04 E0= -.15383109E+04  d E =-.153831E+04  mag=     1.0012
   7 F= -.15383278E+04 E0= -.15383278E+04  d E =-.153833E+04  mag=     0.9967
   8 F= -.15383343E+04 E0= -.15383343E+04  d E =-.153833E+04  mag=     1.0018
   9 F= -.15383403E+04 E0= -.15383403E+04  d E =-.153834E+04  mag=     0.9993
  10 F= -.15383454E+04 E0= -.15383454E+04  d E =-.153835E+04  mag=     0.9983
  11 F= -.15383488E+04 E0= -.15383488E+04  d E =-.153835E+04  mag=     1.0016
  12 F= -.15383526E+04 E0= -.15383526E+04  d E =-.153835E+04  mag=     1.0016
  13 F= -.15383524E+04 E0= -.15383524E+04  d E =-.153835E+04  mag=     0.9998
  14 F= -.15383544E+04 E0= -.15383544E+04  d E =-.153835E+04  mag=     0.9995
  15 F= -.15383545E+04 E0= -.15383545E+04  d E =-.153835E+04  mag=     1.0000
  16 F= -.15383547E+04 E0= -.15383547E+04  d E =-.153835E+04  mag=     0.9996
  17 F= -.15383549E+04 E0= -.15383549E+04  d E =-.153835E+04  mag=     0.9991
  18 F= -.15383553E+04 E0= -.15383553E+04  d E =-.153836E+04  mag=     0.9994
   1 F= -.15383556E+04 E0= -.15383556E+04  d E =-.973774E-29  mag=     1.0000

       N       E                     dE             d eps       ncg     rms          rms(c)
...
DAV:   4    -0.153835700387E+04    0.24492E-02   -0.51361E-02  1624   0.473E-01    0.303E-01
DAV:   5    -0.153835713115E+04   -0.12727E-03   -0.95988E-03  1840   0.218E-01    0.251E-01
DAV:   6    -0.153835665515E+04    0.47600E-03   -0.12460E-03  1448   0.113E-01    0.125E-01
DAV:   7    -0.153835591210E+04    0.74305E-03   -0.75784E-04  1168   0.215E-01    0.342E-02
DAV:   8    -0.153835564144E+04    0.27066E-03   -0.16548E-03  1456   0.177E-01    0.739E-02
DAV:   9    -0.153835556924E+04    0.72198E-04   -0.14661E-03  1448   0.831E-02
   1 F= -.15383556E+04 E0= -.15383556E+04  d E =-.973774E-29  mag=     1.0000

  free  energy   TOTEN  =     -1538.35556924 eV
  energy  without entropy=    -1538.35556924  energy(sigma->0) =    -1538.35556924
```

It has 1 electron more than the nominal charges would give. It started from PET-OMat's structure, with the bonds round one or two ions bent to hold the extra charge, slightly shaken. In 20 steps F fell by 0.88 eV, E0 ended at −1538.3556 eV, and the largest force ended at 0.035 eV/Å. The cell's moment is 1.00 μB. The relaxation and the second sampling of k took 161 min of wall time on 16 CPU cores.

Its atoms are H 1, Se 2 to 4, Br 5 to 70, Lu 71 to 73 and Ta 74 to 82. These are the relaxed atoms nearest to the defect, and any others that moved far or hold much spin, with the moments that VASP found in their spheres.

| Atom | From the defect (Å) | Offset x, y, z (Å) | Moved (Å) | Moment (μB) |
|---|---|---|---|---|
| H1 (the defect's) | 0.00 | 0.00 0.00 0.00 |  | 0.00 |
| Br38 | 1.53 | −0.48 0.96 −1.09 | 0.31 | 0.00 |
| Br58 | 2.00 | 0.51 −1.29 1.45 | 0.09 | 0.00 |
| Br54 | 3.21 | −2.59 −1.89 −0.14 | 0.08 | 0.00 |
| Br66 | 3.34 | 2.74 1.76 0.75 | 0.06 | 0.00 |
| Br6 | 3.40 | 0.63 −2.36 −2.37 | 0.08 | 0.00 |
| Br40 | 3.46 | −0.28 2.37 2.50 | 0.10 | 0.00 |
| Lu72 | 3.60 | 1.75 2.64 −1.70 | 0.07 | 0.00 |
| Ta82 | 3.78 | −1.56 −2.67 2.17 | 0.09 | 0.00 |
| Br48 | 4.18 | −2.55 −0.74 3.24 | 0.03 | 0.00 |
| Br56 | 4.24 | 2.90 0.48 −3.05 | 0.10 | 0.00 |
| Br44 | 4.28 | −3.82 1.75 0.81 | 0.09 | 0.00 |
| Br10 | 4.44 | 4.02 −1.86 −0.13 | 0.07 | 0.00 |
| Lu73 | 4.50 | −1.48 −3.89 −1.71 | 0.11 | 0.00 |
| Br34 | 4.73 | −3.84 0.27 −2.75 | 0.49 | 0.13 |
| Se3 | 5.01 | −1.93 1.82 −4.25 | 0.57 | 0.38 |
| Br33 | 7.30 | −2.52 3.05 −6.13 | 0.39 | 0.06 |

VASP's levels round the last filled one were these, in eV.

```
 spin component 1
 k-point     1 :       0.1880   -0.1880    0.5000
  band No.  band energies     occupation
    323      -0.4918      1.00000
    324      -0.4841      1.00000
    325      -0.4734      1.00000
    326      -0.4635      1.00000
    327      -0.4089      1.00000
    328       0.6321      1.00000
    329       1.7595      0.00000
    330       1.9024      0.00000
    331       1.9258      0.00000
    332       1.9364      0.00000
    333       1.9613      0.00000
    334       1.9789      0.00000
 spin component 2
 k-point     1 :       0.1880   -0.1880    0.5000
  band No.  band energies     occupation
    322      -0.4944      1.00000
    323      -0.4854      1.00000
    324      -0.4744      1.00000
    325      -0.4631      1.00000
    326      -0.4124      1.00000
    327      -0.3830      1.00000
    328       1.4797      0.00000
    329       1.7701      0.00000
    330       1.9073      0.00000
    331       1.9319      0.00000
    332       1.9407      0.00000
    333       1.9639      0.00000
```

The mean potential at the atoms differs from the perfect cell's so that −0.026 eV is added to each, and the perfect cell's highest filled level, −0.452 eV, is taken away. The shares are from VASP's projections on the atoms.

| Spin | Band | Level (eV) | Filling | Atoms spanned | Largest shares |
|---|---|---|---|---|---|
| up | 328 | 1.06 | 1.00 | 4.5 | Se3 38%, Br34 19%, Br47 15% |
| up | 329 | 2.19 | 0.00 | 5.4 | Se4 34%, Br69 17%, Br56 16% |
| down | 327 | 0.04 | 1.00 | 11.1 | Br28 19%, Br47 19%, Br10 7% |
| down | 328 | 1.91 | 0.00 | 4 | Se3 45%, Br34 16%, Br47 11% |

E_defect − E_perfect = −1538.3556 − (−1535.4937) = −2.862 eV.

With the second sampling of k the same atoms gave this.

```
   1 F= -.15383563E+04 E0= -.15383563E+04  d E =-.177603E-12  mag=     0.9998
```

There the difference is −1538.3563 − (−1535.4859) = −2.870 eV. The error bar is √(0.009² + 0.001²), which is rounded to 0.01 eV.

Against the pure elements, with E_F = 0, E_f = −2.862 − (−3.397) = 0.54 ± 0.01 eV. It becomes 0.54 − (−0.55) = 1.08 eV when Br-rich and 0.54 − (−0.35) = 0.88 eV when Br-poor.

##### Charge −1

VASP printed this energy after each step of the relaxation, in eV, and then these last iterations.

```
   1 F= -.15356212E+04 E0= -.15356094E+04  d E =-.236713E-01
   1 F= -.15361907E+04 E0= -.15361880E+04  d E =-.153619E+04
   2 F= -.15364141E+04 E0= -.15364135E+04  d E =-.153641E+04
   3 F= -.15365753E+04 E0= -.15365747E+04  d E =-.153658E+04
   4 F= -.15366596E+04 E0= -.15366596E+04  d E =-.153666E+04
   5 F= -.15365393E+04 E0= -.15365393E+04  d E =-.153654E+04
   6 F= -.15367852E+04 E0= -.15367852E+04  d E =-.153679E+04
   7 F= -.15367102E+04 E0= -.15367102E+04  d E =-.153671E+04
   8 F= -.15368399E+04 E0= -.15368399E+04  d E =-.153684E+04
   9 F= -.15368118E+04 E0= -.15368118E+04  d E =-.153681E+04
  10 F= -.15368726E+04 E0= -.15368726E+04  d E =-.153687E+04
  11 F= -.15369034E+04 E0= -.15369034E+04  d E =-.153690E+04
  12 F= -.15369264E+04 E0= -.15369264E+04  d E =-.153693E+04
  13 F= -.15369869E+04 E0= -.15369869E+04  d E =-.153699E+04
  14 F= -.15369428E+04 E0= -.15369428E+04  d E =-.153694E+04
  15 F= -.15370526E+04 E0= -.15370526E+04  d E =-.153705E+04
  16 F= -.15370998E+04 E0= -.15370998E+04  d E =-.153710E+04
  17 F= -.15371539E+04 E0= -.15371539E+04  d E =-.153715E+04
  18 F= -.15371933E+04 E0= -.15371933E+04  d E =-.153719E+04
  19 F= -.15372115E+04 E0= -.15372115E+04  d E =-.153721E+04
  20 F= -.15372211E+04 E0= -.15372211E+04  d E =-.153722E+04
  21 F= -.15372277E+04 E0= -.15372277E+04  d E =-.153723E+04
  22 F= -.15372313E+04 E0= -.15372313E+04  d E =-.153723E+04
  23 F= -.15372331E+04 E0= -.15372331E+04  d E =-.153723E+04
  24 F= -.15372343E+04 E0= -.15372343E+04  d E =-.153723E+04
   1 F= -.15372359E+04 E0= -.15372359E+04  d E =-.208231E-11
   1 F= -.15371610E+04 E0= -.15371610E+04  d E =-.238246E-45
   1 F= -.15372352E+04 E0= -.15372352E+04  d E =-.936731E-29

       N       E                     dE             d eps       ncg     rms          rms(c)
...
DAV:   7    -0.153724968412E+04    0.10078E+00   -0.61037E-01   952   0.225E+00    0.160E+00
DAV:   8    -0.153723687860E+04    0.12806E-01   -0.27885E-01   904   0.121E+00    0.679E-01
DAV:   9    -0.153723555593E+04    0.13227E-02   -0.34538E-02  1024   0.549E-01    0.416E-01
DAV:  10    -0.153723465008E+04    0.90585E-03   -0.12849E-02   976   0.438E-01    0.187E-01
DAV:  11    -0.153723514758E+04   -0.49750E-03   -0.51763E-03   888   0.262E-01    0.916E-02
DAV:  12    -0.153723516860E+04   -0.21023E-04   -0.16057E-03   704   0.916E-02
   1 F= -.15372352E+04 E0= -.15372352E+04  d E =-.936731E-29

  free  energy   TOTEN  =     -1537.23516860 eV
  energy  without entropy=    -1537.23516860  energy(sigma->0) =    -1537.23516860
```

It has 2 electrons more than the nominal charges would give. It started from PET-OMat's structure, slightly shaken. In 28 steps F fell by 1.61 eV, E0 ended at −1537.2352 eV, and the largest force ended at 0.116 eV/Å. Its electrons are even in number, and this run had no unpaired spins. The relaxation and the second sampling of k took 77 min of wall time on 16 CPU cores.

Its atoms are H 1, Se 2 to 4, Br 5 to 70, Lu 71 to 73 and Ta 74 to 82. These are the relaxed atoms nearest to the defect, and any others that moved far.

| Atom | From the defect (Å) | Offset x, y, z (Å) | Moved (Å) |
|---|---|---|---|
| H1 (the defect's) | 0.00 | 0.00 0.00 0.00 |  |
| Br38 | 1.48 | −0.53 0.83 −1.10 | 0.28 |
| Br58 | 2.22 | 0.53 −1.46 1.59 | 0.03 |
| Br66 | 3.23 | 2.69 1.62 0.76 | 0.14 |
| Br54 | 3.26 | −2.54 −2.04 −0.02 | 0.13 |
| Br40 | 3.41 | −0.29 2.22 2.57 | 0.12 |
| Br6 | 3.42 | 0.66 −2.50 −2.24 | 0.08 |
| Lu72 | 3.50 | 1.68 2.53 −1.74 | 0.19 |
| Ta82 | 3.93 | −1.51 −2.81 2.29 | 0.09 |
| Br56 | 4.19 | 2.90 0.35 −3.00 | 0.12 |
| Br44 | 4.29 | −3.84 1.63 0.99 | 0.21 |
| Br48 | 4.29 | −2.53 −0.88 3.35 | 0.05 |
| Br32 | 4.47 | 0.59 4.43 −0.07 | 0.12 |
| Br10 | 4.47 | 4.00 −2.01 0.02 | 0.14 |
| Br34 | 4.55 | −3.84 0.08 −2.44 | 0.73 |
| Se3 | 5.29 | −2.39 1.28 −4.55 | 1.29 |
| Br33 | 7.29 | −2.38 2.97 −6.21 | 0.56 |

VASP's levels round the last filled one were these, in eV.

```
 k-point     1 :       0.1880   -0.1880    0.5000
  band No.  band energies     occupation
    323      -0.3414      2.00000
    324      -0.2734      2.00000
    325      -0.2197      2.00000
    326      -0.1299      2.00000
    327      -0.0044      2.00000
    328       1.0749      2.00000
    329       1.7622      0.00000
    330       1.8558      0.00000
    331       1.8754      0.00000
    332       1.8917      0.00000
    333       1.9157      0.00000
    334       1.9565      0.00000
```

The mean potential at the atoms differs from the perfect cell's so that −0.050 eV is added to each, and the perfect cell's highest filled level, −0.452 eV, is taken away. The shares are from VASP's projections on the atoms.

| Band | Level (eV) | Filling | Atoms spanned | Largest shares |
|---|---|---|---|---|
| 324 | 0.13 | 1.00 | 4.5 | Br47 44%, Br28 13%, Br33 5% |
| 325 | 0.18 | 1.00 | 4.3 | Br28 46%, Br47 10%, Br33 8% |
| 326 | 0.27 | 1.00 | 6.4 | Br34 33%, Br33 14%, Br16 9% |
| 327 | 0.40 | 1.00 | 4.2 | Br28 38%, Br47 29%, Br34 7% |
| 328 | 1.48 | 1.00 | 3.2 | Se3 51%, Br33 16%, Br41 12% |
| 329 | 2.16 | 0.00 | 6 | Se4 31%, Br69 16%, Br56 15% |

VASP's potentials at the atoms were these, in eV.

```
       1 -40.0076       2 -64.8448       3 -62.1677       4 -64.8736       5 -69.7283
       6 -68.9311       7 -69.2324       8 -69.6540       9 -69.2555      10 -69.1963
      11 -69.4392      12 -69.5226      13 -69.7364      14 -69.0754      15 -69.2230
      16 -68.7672      17 -69.7316      18 -69.0153      19 -69.7097      20 -69.7165
      21 -69.5702      22 -69.4716      23 -69.1002      24 -69.6422      25 -69.7051
      26 -69.4898      27 -69.7041      28 -67.9332      29 -69.2170      30 -69.6709
      31 -69.2620      32 -69.2899      33 -68.9343      34 -68.4782      35 -69.7324
      36 -69.1296      37 -69.1680      38 -70.0716      39 -69.7013      40 -69.0738
      41 -69.2861      42 -69.4091      43 -69.7119      44 -69.2516      45 -69.1928
      46 -69.6702      47 -67.9700      48 -69.7359      49 -69.7076      50 -68.8852
      51 -69.2285      52 -69.6277      53 -69.2366      54 -69.5643      55 -69.6426
      56 -69.5611      57 -69.7240      58 -69.3160      59 -69.2018      60 -68.9155
      61 -69.7166      62 -69.4281      63 -69.6071      64 -69.5157      65 -69.7136
      66 -69.2600      67 -69.1992      68 -69.6575      69 -69.6732      70 -69.5067
      71 -41.9443      72 -42.1732      73 -42.4997      74 -49.7282      75 -49.6258
      76 -49.5743      77 -49.7021      78 -49.5004      79 -49.6364      80 -49.7191
      81 -49.6360      82 -49.8128
```

Se3, 5.3 Å away, lies 2.7 V from the far atoms' median. So the alignment leaves out Br33.

The point-charge model gives +0.191 eV for the images. Beyond 5.87 Å the 52 remaining far atoms' potentials differ from the model's by −0.035 V, with a scatter of 0.102 V. So E_corr = 0.191 − (−1)(−0.035) = +0.156 eV.

E_defect − E_perfect = −1537.2352 − (−1535.4937) = −1.741 eV.

With the second sampling of k the same atoms gave this.

```
   1 F= -.15372326E+04 E0= -.15372326E+04  d E =-.775278E-22
```

There the difference is −1537.2326 − (−1535.4859) = −1.747 eV. The error bar is √(0.005² + 0.102² + 0.002²), which is rounded to 0.10 eV.

Against the pure elements, with E_F = 0, E_f = −1.741 + (0.156) − (−3.397) + (−1)(−0.803) = 2.61 ± 0.10 eV. It becomes 2.61 − (−0.55) = 3.16 eV when Br-rich and 2.61 − (−0.35) = 2.96 eV when Br-poor.

##### Charge −1, another start, started in void 2, away from the host's anions

VASP printed this energy after each step of the relaxation, in eV, and then these last iterations.

```
   1 F= -.15341816E+04 E0= -.15341809E+04  d E =-.158828E-02
   1 F= -.15346540E+04 E0= -.15346540E+04  d E =-.153465E+04
   2 F= -.15348579E+04 E0= -.15348579E+04  d E =-.153486E+04
   3 F= -.15350257E+04 E0= -.15350257E+04  d E =-.153503E+04
   4 F= -.15351914E+04 E0= -.15351914E+04  d E =-.153519E+04
   5 F= -.15351579E+04 E0= -.15351553E+04  d E =-.153516E+04
   6 F= -.15352819E+04 E0= -.15352817E+04  d E =-.153528E+04
   7 F= -.15354430E+04 E0= -.15354422E+04  d E =-.153544E+04
   8 F= -.15354569E+04 E0= -.15354560E+04  d E =-.153546E+04
   9 F= -.15356533E+04 E0= -.15356518E+04  d E =-.153565E+04
  10 F= -.15357988E+04 E0= -.15357967E+04  d E =-.153580E+04
  11 F= -.15360174E+04 E0= -.15360167E+04  d E =-.153602E+04
  12 F= -.15362184E+04 E0= -.15362178E+04  d E =-.153622E+04
  13 F= -.15364465E+04 E0= -.15364465E+04  d E =-.153645E+04
  14 F= -.15365367E+04 E0= -.15365367E+04  d E =-.153654E+04
  15 F= -.15366283E+04 E0= -.15366283E+04  d E =-.153663E+04
  16 F= -.15364719E+04 E0= -.15364719E+04  d E =-.153647E+04
  17 F= -.15367153E+04 E0= -.15367153E+04  d E =-.153672E+04
  18 F= -.15367549E+04 E0= -.15367549E+04  d E =-.153675E+04
  19 F= -.15367858E+04 E0= -.15367858E+04  d E =-.153679E+04
  20 F= -.15367990E+04 E0= -.15367990E+04  d E =-.153680E+04
  21 F= -.15368196E+04 E0= -.15368196E+04  d E =-.153682E+04
  22 F= -.15368366E+04 E0= -.15368366E+04  d E =-.153684E+04
  23 F= -.15368558E+04 E0= -.15368558E+04  d E =-.153686E+04
  24 F= -.15368774E+04 E0= -.15368774E+04  d E =-.153688E+04
  25 F= -.15369156E+04 E0= -.15369156E+04  d E =-.153692E+04
  26 F= -.15369463E+04 E0= -.15369463E+04  d E =-.153695E+04
  27 F= -.15369354E+04 E0= -.15369354E+04  d E =-.153694E+04
  28 F= -.15369582E+04 E0= -.15369582E+04  d E =-.153696E+04
  29 F= -.15370093E+04 E0= -.15370093E+04  d E =-.153701E+04
  30 F= -.15370315E+04 E0= -.15370315E+04  d E =-.153703E+04
  31 F= -.15370385E+04 E0= -.15370385E+04  d E =-.153704E+04
  32 F= -.15370451E+04 E0= -.15370451E+04  d E =-.153705E+04
  33 F= -.15370514E+04 E0= -.15370514E+04  d E =-.153705E+04
  34 F= -.15370589E+04 E0= -.15370589E+04  d E =-.153706E+04
  35 F= -.15370620E+04 E0= -.15370620E+04  d E =-.153706E+04
  36 F= -.15370663E+04 E0= -.15370663E+04  d E =-.153707E+04
  37 F= -.15370689E+04 E0= -.15370689E+04  d E =-.153707E+04
  38 F= -.15370723E+04 E0= -.15370723E+04  d E =-.153707E+04
  39 F= -.15370746E+04 E0= -.15370746E+04  d E =-.153707E+04
   1 F= -.15370762E+04 E0= -.15370762E+04  d E =-.340429E-31
   1 F= -.15369855E+04 E0= -.15369855E+04  d E =-.306587E-12
   1 F= -.15370759E+04 E0= -.15370759E+04  d E =-.541187E-11

       N       E                     dE             d eps       ncg     rms          rms(c)
...
DAV:   9    -0.153707810332E+04    0.67346E-02   -0.10390E-01  1048   0.695E-01    0.712E-01
DAV:  10    -0.153707618123E+04    0.19221E-02   -0.35055E-02   976   0.538E-01    0.352E-01
DAV:  11    -0.153707601217E+04    0.16905E-03   -0.10771E-02   992   0.273E-01    0.146E-01
DAV:  12    -0.153707592046E+04    0.91709E-04   -0.34891E-03   808   0.167E-01    0.107E-01
DAV:  13    -0.153707594425E+04   -0.23787E-04   -0.23953E-03   864   0.102E-01    0.793E-02
DAV:  14    -0.153707593122E+04    0.13035E-04   -0.32848E-04   424   0.711E-02
   1 F= -.15370759E+04 E0= -.15370759E+04  d E =-.541187E-11

  free  energy   TOTEN  =     -1537.07593122 eV
  energy  without entropy=    -1537.07593122  energy(sigma->0) =    -1537.07593122
```

It has 2 electrons more than the nominal charges would give. It started from the perfect crystal's positions, slightly shaken. In 43 steps F fell by 2.89 eV, E0 ended at −1537.0759 eV, and the largest force ended at 0.081 eV/Å. Its electrons are even in number, and this run had no unpaired spins. The relaxation and the second sampling of k took 103 min of wall time on 16 CPU cores.

Its atoms are H 1, Se 2 to 4, Br 5 to 70, Lu 71 to 73 and Ta 74 to 82. These are the relaxed atoms nearest to the defect, and any others that moved far.

| Atom | From the defect (Å) | Offset x, y, z (Å) | Moved (Å) |
|---|---|---|---|
| H1 (the defect's) | 0.00 | 0.00 0.00 0.00 |  |
| Br41 | 1.43 | −1.31 −0.41 −0.41 | 0.21 |
| Br56 | 2.75 | 2.29 0.04 1.54 | 0.12 |
| Br47 | 3.22 | 0.30 3.17 0.49 | 0.32 |
| Br49 | 3.46 | 2.33 −1.15 −2.30 | 0.04 |
| Br38 | 3.56 | −1.23 0.75 3.26 | 0.30 |
| Br6 | 3.62 | 0.06 −2.79 2.30 | 0.10 |
| Br43 | 3.63 | 0.14 1.74 −3.19 | 0.05 |
| Se3 | 3.68 | −2.79 2.12 1.10 | 1.00 |
| Lu72 | 3.69 | 0.98 2.20 2.81 | 0.26 |
| Br11 | 4.19 | 0.22 −4.02 −1.17 | 0.04 |
| Br45 | 4.36 | −0.76 −1.64 −3.97 | 0.08 |
| Br55 | 4.37 | 3.46 2.43 −1.12 | 0.08 |
| Ta81 | 4.38 | 1.22 −0.16 −4.20 | 0.03 |
| Br33 | 4.59 | −3.49 2.78 −1.07 | 0.53 |
| Br34 | 4.87 | −4.54 −0.47 1.69 | 0.68 |
| Br50 | 5.42 | 3.40 3.38 2.53 | 0.35 |
| Br28 | 5.72 | −3.23 4.04 2.45 | 0.47 |
| Lu71 | 6.15 | −5.19 1.83 2.74 | 0.45 |

These pairs are much closer than any of their kind in the perfect crystal: Lu–Se at 2.92 Å.

VASP's levels round the last filled one were these, in eV.

```
 k-point     1 :       0.1880   -0.1880    0.5000
  band No.  band energies     occupation
    323      -0.3481      2.00000
    324      -0.3107      2.00000
    325      -0.2666      2.00000
    326      -0.2275      2.00000
    327      -0.0524      2.00000
    328       0.7800      2.00000
    329       1.7727      0.00000
    330       1.8344      0.00000
    331       1.8433      0.00000
    332       1.8663      0.00000
    333       1.9259      0.00000
    334       1.9628      0.00000
```

The mean potential at the atoms differs from the perfect cell's so that −0.049 eV is added to each, and the perfect cell's highest filled level, −0.452 eV, is taken away. The shares are from VASP's projections on the atoms.

| Band | Level (eV) | Filling | Atoms spanned | Largest shares |
|---|---|---|---|---|
| 325 | 0.14 | 1.00 | 7.6 | Br34 29%, Br38 19%, Br19 6% |
| 326 | 0.18 | 1.00 | 10.7 | Br34 22%, Br50 13%, Br47 10% |
| 327 | 0.35 | 1.00 | 5.2 | Br47 33%, Br34 23%, Br50 16% |
| 328 | 1.18 | 1.00 | 5.2 | Br34 30%, Se3 28%, Br47 11% |
| 329 | 2.18 | 0.00 | 7.4 | Se4 27%, Br69 14%, Br56 13% |

VASP's potentials at the atoms were these, in eV.

```
       1 -39.7249       2 -64.7812       3 -62.8969       4 -64.8461       5 -69.7568
       6 -68.8547       7 -69.2572       8 -69.6921       9 -69.2841      10 -69.1298
      11 -69.3816      12 -69.5812      13 -69.7786      14 -68.9766      15 -69.2771
      16 -68.8104      17 -69.7659      18 -68.9855      19 -69.6266      20 -69.4811
      21 -69.7916      22 -69.2799      23 -69.2858      24 -69.7463      25 -69.5657
      26 -69.3242      27 -69.7882      28 -70.1875      29 -69.2837      30 -69.6870
      31 -69.2770      32 -69.1645      33 -69.5006      34 -67.9229      35 -69.7462
      36 -68.9735      37 -69.3279      38 -68.4093      39 -69.7936      40 -68.9380
      41 -69.3572      42 -69.2711      43 -69.7755      44 -69.1747      45 -69.2478
      46 -69.7176      47 -67.9781      48 -69.5378      49 -69.7564      50 -68.7348
      51 -69.2700      52 -69.7113      53 -69.3009      54 -69.2954      55 -69.7220
      56 -69.5765      57 -69.7901      58 -69.0820      59 -69.2710      60 -68.9887
      61 -69.7629      62 -69.0354      63 -69.4215      64 -69.4130      65 -69.7494
      66 -69.1093      67 -69.2548      68 -69.6842      69 -69.6905      70 -69.4571
      71 -42.2233      72 -41.9412      73 -42.4135      74 -49.7366      75 -49.7124
      76 -49.5254      77 -49.7593      78 -49.7802      79 -49.5109      80 -49.7585
      81 -49.7298      82 -49.5682
```

Se3, 3.7 Å away, lies 1.9 V from the far atoms' median. So the alignment leaves out Lu71.

The point-charge model gives +0.191 eV for the images. Beyond 5.87 Å the 54 remaining far atoms' potentials differ from the model's by −0.033 V, with a scatter of 0.138 V. So E_corr = 0.191 − (−1)(−0.033) = +0.158 eV.

E_defect − E_perfect = −1537.0759 − (−1535.4937) = −1.582 eV.

With the second sampling of k the same atoms gave this.

```
   1 F= -.15370876E+04 E0= -.15370876E+04  d E =-.618843E-12
```

There the difference is −1537.0876 − (−1535.4859) = −1.602 eV. The error bar is √(0.019² + 0.138² + 0.002²), which is rounded to 0.14 eV.

Against the pure elements, with E_F = 0, E_f = −1.582 + (0.158) − (−3.397) + (−1)(−0.803) = 2.78 ± 0.14 eV. It becomes 2.78 − (−0.55) = 3.33 eV when Br-rich and 2.78 − (−0.35) = 3.12 eV when Br-poor. The first start shown for this charge has a formation energy lower by 0.161 eV, and that one counts.

##### Its transition levels

Its lowest states cross where E_F = (0.54 − (−1.22))/1 = 1.75 eV, from +1 to 0 and E_F = (2.61 − (0.54))/1 = 2.08 eV, from 0 to −1.

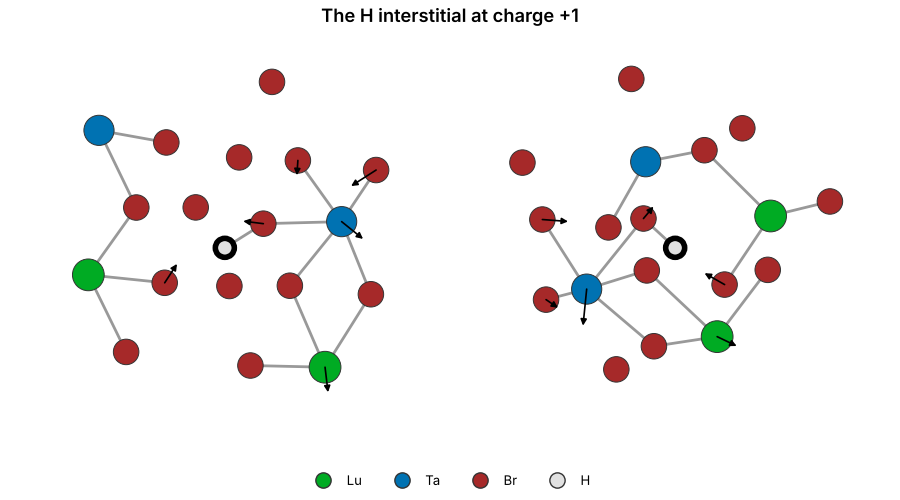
The relaxed atoms within 4.9 Å of the H interstitial at charge +1, in two views. The defect's own atom has a thick black ring. An arrow starts at an atom's new place and shows the move that brought it there, 4 times enlarged, where that is over 0.1 Å.

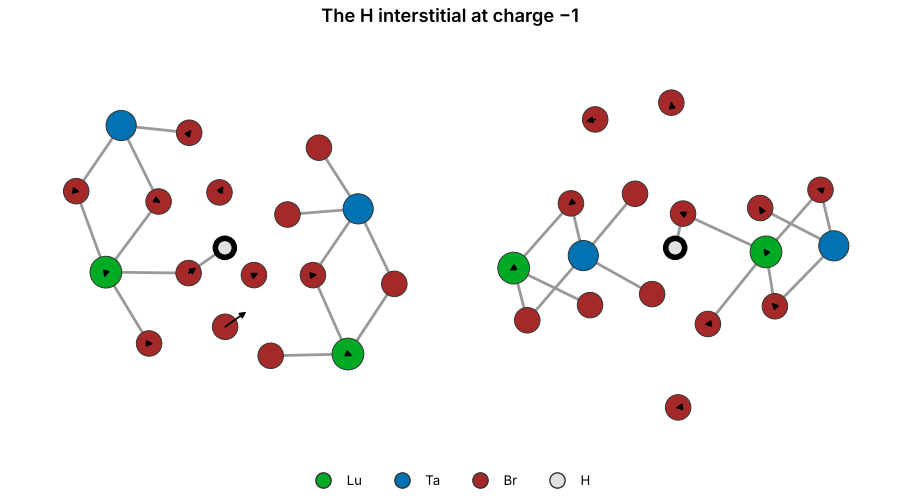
The relaxed atoms within 5.0 Å of the H interstitial at charge −1, in two views. The defect's own atom has a thick black ring. An arrow starts at an atom's new place and shows the move that brought it there, at true scale, where that is over 0.1 Å.

### All the dopants' energies

| Dopant | Charge | Br-rich (eV) | Br-poor (eV) | Error bar (eV) |
|---|---|---|---|---|
| Al-on-Se substitute | +1 | −0.10 | 0.10 | 0.13 |
| Al-on-Se substitute | 0 | 0.58 | 0.78 | 0.01 |
| Al-on-Se substitute | −1 | 1.78 | 1.98 | 0.04 |
| Ti-on-Ta substitute | +1 | 0.33 | 0.54 | 0.08 |
| Ti-on-Ta substitute | 0 | 0.65 | 0.86 | 0.01 |
| Ti-on-Ta substitute | −1 | 1.71 | 1.91 | 0.10 |
| W-on-Ta substitute | +1 | −0.59 | −0.80 | 0.06 |
| W-on-Ta substitute | 0 | 0.58 | 0.38 | 0.01 |
| W-on-Ta substitute | −1 | 2.77 | 2.57 | 0.28 |
| Cd-on-Lu substitute | 0 | 0.84 | 1.04 | 0.01 |
| Cd-on-Lu substitute | −1 | 1.44 | 1.65 | 0.13 |
| S-on-Br substitute | +1 | 0.60 | 0.39 | 0.09 |
| S-on-Br substitute | 0 | 1.46 | 1.25 | 0.01 |
| S-on-Br substitute | −1 | 2.43 | 2.23 | 0.12 |
| Nb-on-Se substitute | +1 | −0.65 | −0.85 | 0.07 |
| Nb-on-Se substitute | 0 | 0.90 | 0.70 | 0.01 |
| Nb-on-Se substitute | −1 | 3.09 | 2.88 | 0.21 |
| H interstitial | +1 | −0.67 | −0.87 | 0.10 |
| H interstitial | 0 | 1.08 | 0.88 | 0.01 |
| H interstitial | −1 | 3.16 | 2.96 | 0.10 |

These are for a Fermi level at the valence band's top. A value that stays negative at the crystal's own Fermi level means that the dopant would alloy with it, or form a compound that wasn't counted.

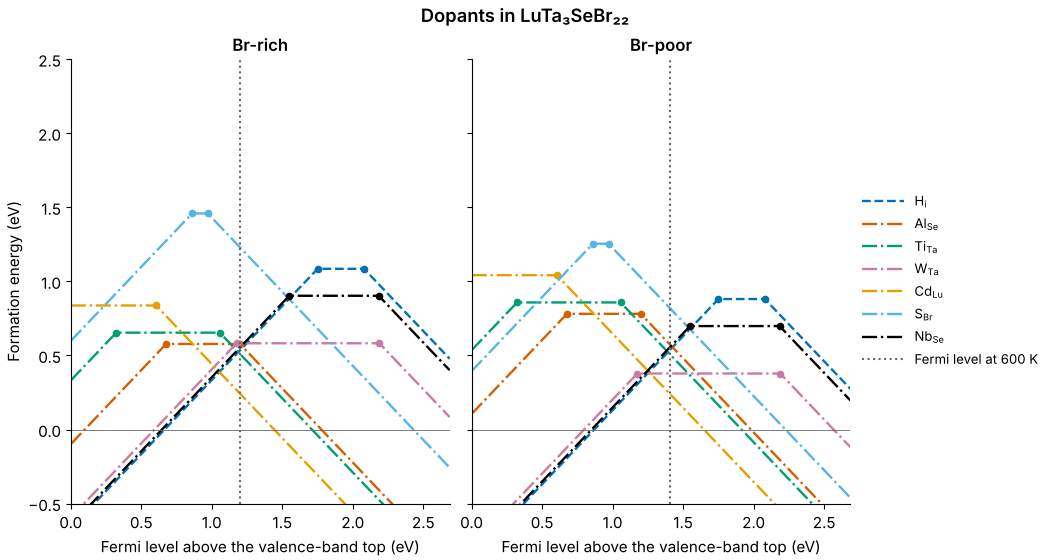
Each dopant's formation energy against the Fermi level, in the lowest of the charge states that gave an energy, under Br-rich and Br-poor conditions. A line's slope is the charge, and a dot is a transition level. Each dopant is as rich as its element and the binaries that were calculated allow, and its subscript is the site that it takes, or i between the sites. The dotted line is the Fermi level at which the undoped crystal is neutral at 600 K. Lines above 2.5 eV or below −0.5 eV are cut off.

| Dopant | Transition levels (eV above the valence band's top) |
|---|---|
| Al-on-Se substitute | (+1/0) at 0.68 ± 0.13; (0/−1) at 1.20 ± 0.03; at +1 a hole is mainly on a host Br |
| Ti-on-Ta substitute | (+1/0) at 0.32 ± 0.08; (0/−1) at 1.06 ± 0.10; at +1 a hole is mainly on a host Br |
| W-on-Ta substitute | (+1/0) at 1.18 ± 0.06; (0/−1) at 2.19 ± 0.28; at −1 an electron is mainly on a host Se |
| Cd-on-Lu substitute | (0/−1) at 0.60 ± 0.13; at 0 the hole is mainly on a host Br |
| S-on-Br substitute | (+1/0) at 0.86 ± 0.09; (0/−1) at 0.97 ± 0.12 |
| Nb-on-Se substitute | (+1/0) at 1.55 ± 0.07; (0/−1) at 2.18 ± 0.21 |
| H interstitial | (+1/0) at 1.75 ± 0.10; (0/−1) at 2.08 ± 0.10; at 0 the electron is mainly on a host Se |

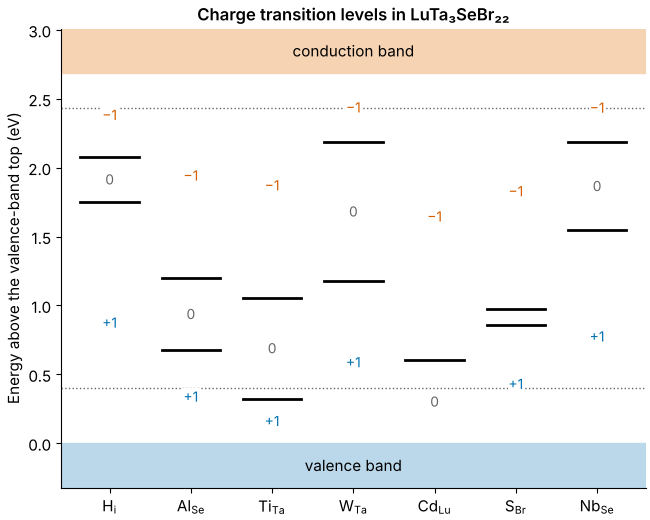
Each dopant's transition levels in the gap, as black bars, with the charge that it takes for a Fermi level between them. Only some charges were tried, so a level can be missing, most of all for a dear defect. One without a bar keeps one of those charges across the gap, and a range too narrow for a label has none. The band edges are HSE06's, and the dotted lines are those of r²SCAN+rVV10.

### What doping would give

For each dopant the neutrality of the crystal was solved again, with 1.0×10¹⁸ of its atoms per cm³ put in whether or not they would dissolve. The native defects reach equilibrium with them at 600 K, and all are then frozen and cooled to 300 K. Where native defects are cheap they take up a dopant's charge, and the carriers stay near the undoped crystal's, which has under 1 holes and under 1 electrons per cm³ when Br-rich and under 1 holes and under 1 electrons per cm³ when Br-poor. Electrons are taken to trap themselves, by 0.43 ± 0.10 eV with HSE06's edge, and those that have aren't counted as free.

| Dopant | Condition | Fermi level at 600 K (eV) | Commonest native defect (cm⁻³) | Fermi level at 300 K (eV) | Free holes (cm⁻³) | Free electrons (cm⁻³) | Self-trapped carriers (cm⁻³) | The sought free carrier, middle 68% of 150 draws from the error bars |
|---|---|---|---|---|---|---|---|---|
| Al-on-Se substitute | Br-rich | 1.13 | Ta-on-Se antisite, 1.9×10¹⁷ | 1.17 | 5.4×10⁰ | under 1 | 5.6×10² | holes, 1.1×10⁰ to 1.7×10¹ |
| Al-on-Se substitute | Br-poor | 1.28 | Ta-on-Se antisite, 6.5×10¹⁷ | 1.25 | under 1 | under 1 | 1.4×10⁴ | holes, under 1 |
| Ti-on-Ta substitute | Br-rich | 1.08 | Ta-on-Se antisite, 5.0×10¹⁷ | 1.07 | 2.3×10² | under 1 | 1.3×10¹ | holes, 8.7×10⁰ to 1.0×10³ |
| Ti-on-Ta substitute | Br-poor | 1.27 | Ta-on-Se antisite, 7.8×10¹⁷ | 1.26 | under 1 | under 1 | 1.8×10⁴ | holes, under 1 to 1.6×10⁰ |
| W-on-Ta substitute | Br-rich | 1.26 | Lu-on-Se antisite, 1.1×10¹⁷ | 1.22 | under 1 | under 1 | 3.7×10³ | electrons, under 1 |
| W-on-Ta substitute | Br-poor | 1.41 | Se-on-Lu antisite, 2.7×10¹⁷ | 1.32 | under 1 | under 1 | 2.2×10⁵ | electrons, under 1 |
| Cd-on-Lu substitute | Br-rich | 1.06 | Ta-on-Se antisite, 7.9×10¹⁷ | 1.15 | 8.9×10⁰ | under 1 | 3.4×10² | holes, under 1 to 4.5×10² |
| Cd-on-Lu substitute | Br-poor | 1.27 | Ta-on-Se antisite, 7.9×10¹⁷ | 1.26 | under 1 | under 1 | 2.1×10⁴ | holes, under 1 to 1.8×10⁰ |
| S-on-Br substitute | Br-rich | 1.07 | Ta-on-Se antisite, 6.8×10¹⁷ | 1.02 | 1.6×10³ | under 1 | 1.9×10⁰ | holes, 6.2×10⁰ to 4.4×10³ |
| S-on-Br substitute | Br-poor | 1.27 | Ta-on-Se antisite, 7.9×10¹⁷ | 1.26 | under 1 | under 1 | 2.0×10⁴ | holes, under 1 to 1.5×10⁰ |
| Nb-on-Se substitute | Br-rich | 1.34 | Lu-on-Se antisite, 5.5×10¹⁷ | 1.44 | under 1 | under 1 | 2.3×10⁷ | electrons, under 1 to 1.1×10⁰ |
| Nb-on-Se substitute | Br-poor | 1.52 | Lu-on-Se antisite, 3.6×10¹⁷ | 1.54 | under 1 | 1.9×10¹ | 8.4×10⁸ | electrons, under 1 to 8.6×10¹ |
| H interstitial | Br-rich | 1.34 | Lu-on-Se antisite, 5.6×10¹⁷ | 1.29 | under 1 | under 1 | 7.3×10⁴ | electrons, under 1 |
| H interstitial | Br-poor | 1.54 | Lu-on-Se antisite, 5.5×10¹⁷ | 1.64 | under 1 | 9.4×10² | 4.1×10¹⁰ | electrons, under 1 to 7.8×10² |

### Limits

Each dopant was tried on one site, from one start for each charge, or from two spin states for a second carrier on an anion or in a d shell, and all of hydrogen's charges started from its neutral structure, and −1 was also started in the void furthest from the anions, where it may have bonded to a cation. One that would rather sit elsewhere, or pair with a native defect, could compensate itself, and that wasn't tested. The error bars leave out the cell's size and the functional.
